# Simulated properties of Dy3Au4F13, polymorph S2

The nominal charges in Dy3Au4F13 are Dy +3, Au +1 and F -1. A structure search gave the polymorphs and their orderings their names. “The learned potential” is the interatomic potential of that search. Our DFT code, like VASP, is a plane-wave DFT code. These logs supplement a report on the compound, whose other calculations supply the inputs that aren't derived here.

S2, an ordered state, as relaxed in r²SCAN+rVV10 with no U, in fractional coordinates:
P21/m; a 4.282, b 6.687, c 18.769, α 90.0, β 94.7, γ 90.0
Dy 2e 0.148 0.750 0.788
Dy 2e 0.574 0.750 0.958
Dy 2e 0.281 0.750 0.132
Au 2e 0.883 0.750 0.320
Au 2e 0.440 0.250 0.386
Au 2e 0.007 0.750 0.522
Au 2d 0.500 0.500 0.500
F 4f 0.497 0.436 0.145
F 4f 0.737 0.434 0.972
F 4f 0.980 0.054 0.799
F 2e 0.772 0.750 0.079
F 2e 0.510 0.750 0.255
F 2e 0.251 0.750 0.388
F 4f 0.124 0.544 0.674
F 2e 0.378 0.250 0.269
F 2e 0.955 0.250 0.094
Dy has 9 F at 2.17–2.53 Å; Au has 1 to 4 F at 1.93–3.18 Å (uncounted ones from 2.65).
By those neighbours, the Dy polyhedra share corners, edges and faces with one another and form sheets; the Au polyhedra share corners with one another and form isolated groups and sheets. All the bonds between cations and anions together form a three-dimensional network.

A calculation below may use another cell or other axes, or relax the structure again.

## Magnetism of Dy3Au4F13, polymorph S2

These runs look for the magnetic ground state. They fix a Hubbard U, try several fillings of the open shells, and go on to compare spin orders where there are any to compare.

Starting structure, polymorph S2, as r²SCAN+rVV10 relaxed it
atoms  volume (Å³ an atom)
40     13.390

Our DFT code, linear response in r²SCAN+U, polymorph S2, in a first state, with U in = Dy 4.0 eV, cell repeated 2×1×1
Crystal: 80 atoms, lattice volume = 1071.238 Å³
Dy (atom 26 and its equivalents): n₀ = 9.0031, χ₀ = -0.0139 eV⁻¹, χ = -0.0137 eV⁻¹, U = 1.017 eV
Dy (atom 28 and its equivalents): n₀ = 9.0063, χ₀ = -0.0126 eV⁻¹, χ = -0.0124 eV⁻¹, U = 1.238 eV
Dy (atom 30 and its equivalents): n₀ = 9.0202, χ₀ = -0.0168 eV⁻¹, χ = -0.0164 eV⁻¹, U = 1.224 eV

Mean energy of the shell's filled levels (eV), polymorph S2, and the U at which r²SCAN+U meets HSE06: U in + (HSE06 − at U in) / (at U in + 1 − at U in)
element  measured from                      HSE06  at U in  at U in + 1  U (eV)
Dy       the mean of the filled F p levels  0.635  -0.137   -0.685       2.59

Our DFT code, linear response in r²SCAN+U, polymorph S2, in the lowest state of the search below, with U in = Dy 2.59 eV, cell repeated 2×1×1
Crystal: 80 atoms, lattice volume = 1071.238 Å³
The response gave no U.

Mean energy of the shell's filled levels (eV), polymorph S2, and the U at which r²SCAN+U meets HSE06: U in + (HSE06 − at U in) / (at U in + 1 − at U in)
element  measured from                      HSE06  at U in  at U in + 1  U (eV)
Dy       the mean of the filled F p levels  0.446  0.53     -0.026       2.74

U by element, polymorph S2. The U used comes from the state before the last search, as the mean over that element's sites, and the last column is how far it moves when recalculated in that search's lowest state
element  U used (eV)  from              change (eV)
Dy       2.59         matched to HSE06  0.15

Occupation-matrix control in r²SCAN+U, polymorph S2, Dy with 9 electrons: 37 of 37 starts converged (its two orbital bases give 37 distinct high-spin fillings), and the lowest 10 are listed.

start                                                           above lowest (eV an ion)  gap (eV)  moments (μB)
↑ x3 y3 z3 x(y2-z2) y(z2-x2) z(x2-y2) xyz, ↓ x(y2-z2) y(z2-x2)  0.0000                    0.43      Dy |m| 4.92 to 4.93
↑ x3 y3 z3 x(y2-z2) y(z2-x2) z(x2-y2) xyz, ↓ y(z2-x2) z(x2-y2)  0.0000                    0.43      Dy |m| 4.92 to 4.93
↑ z3 xz2 yz2 z(x2-y2) xyz x(x2-3y2) y(3x2-y2), ↓ xz2 yz2        0.0000                    0.42      Dy |m| 4.92 to 4.93
↑ x3 y3 z3 x(y2-z2) y(z2-x2) z(x2-y2) xyz, ↓ x3 z(x2-y2)        0.0012                    0.42      Dy |m| 4.92 to 4.93
↑ z3 xz2 yz2 z(x2-y2) xyz x(x2-3y2) y(3x2-y2), ↓ yz2 z(x2-y2)   0.0022                    0.46      Dy |m| 4.92 to 4.93
↑ x3 y3 z3 x(y2-z2) y(z2-x2) z(x2-y2) xyz, ↓ x3 x(y2-z2)        0.0034                    0.45      Dy |m| 4.92 to 4.93
↑ x3 y3 z3 x(y2-z2) y(z2-x2) z(x2-y2) xyz, ↓ y3 z(x2-y2)        0.0034                    0.46      Dy |m| 4.92 to 4.93
↑ x3 y3 z3 x(y2-z2) y(z2-x2) z(x2-y2) xyz, ↓ x(y2-z2) xyz       0.0041                    0.45      Dy |m| 4.92 to 4.93
↑ z3 xz2 yz2 z(x2-y2) xyz x(x2-3y2) y(3x2-y2), ↓ z3 yz2         0.0068                    0.48      Dy |m| 4.92 to 4.93
↑ z3 xz2 yz2 z(x2-y2) xyz x(x2-3y2) y(3x2-y2), ↓ xz2 xyz        0.2892                    0.46      Dy |m| 2.96 to 4.93

The routes to the ground state at that U, polymorph S2. Each is named for its start, which the run is free to leave. The fillings tried have the nominal charge's count of electrons, or one within an electron of it. Where none of them beat the state that the search began with, an element's lowest filling is that state's
route                          E (eV)         gap (eV)  moments (μB)
lowest of all                  -190110.3237   0.417     Dy +4.92,+4.92,+4.93,+4.93,+4.93,+4.93
each element's lowest filling  -190110.32361  0.416     Dy +4.92,+4.92,+4.93,+4.93,+4.93,+4.93
Our code's search              -190110.3237   0.418     Dy -4.92,-4.92,-4.93,-4.93,-4.93,-4.93
U-ramping                      not converged            none

Unlike fillings after relaxation of the cell and atoms in r²SCAN+U+D4, polymorph S2. The spin orders are calculated on filling 1
state      atoms  volume (Å³ an atom)  space group  E (eV)         gap (eV)  moments (μB)
filling 1  40     13.673               P2_1/m       -190111.74871  0.31      Dy -4.92,+4.92,+4.94,+4.94,+4.93,+2.96
filling 2  40     13.673               P2_1/m       -190111.69407  0.35      Dy -4.92,-4.92,+4.94,+4.94,-2.96,-4.93
filling 3  40     13.67                P2_1/m       -190108.7995   0.339     Dy +0.99,+4.92,+4.94,+4.94,+0.99,+4.93

The primitive cell to which the supercells and wavevectors below refer, and its spins, polymorph S2.
An atom of Dy ended this relaxation with a far smaller moment than the search's lowest state has, so this is probably an excited state, and what is calculated from it is unreliable
a =   4.3083   0.0012   0.0247  (Å; length 4.308)
b =   0.0018   6.7494  -0.0004  (Å; length 6.749)
c =  -1.5734  -0.0016  18.7991  (Å; length 18.865)
element  fractional position   moment (μB)
Dy       0.1485 0.7496 0.7870  -4.92
Dy       0.8553 0.2504 0.2127  +4.92
Dy       0.5720 0.7498 0.9578  +4.94
Dy       0.4289 0.2499 0.0420  +4.94
Dy       0.2813 0.7502 0.1319  +4.93
Dy       0.7216 0.2492 0.8678  +2.96

Our DFT code, HSE06, polymorph S2, the lowest order, run in supercell 100/010/002
Crystal: 80 atoms, lattice volume = 1093.825 Å³
Magnetization: 60.0000 μB (484.0000 up, 424.0000 down)
Absolute magnetization: 60.2083 μB (∫|ρ↑−ρ↓|, with the PAW one-centre terms)
E sigma→0 (E₀):  -379807.818049 eV

Our DFT code, HSE06, polymorph S2, a rival (ududdududuud in 100/010/002), run in supercell 100/010/002
Crystal: 80 atoms, lattice volume = 1093.825 Å³
Magnetization: 0.0000 μB (454.0000 up, 454.0000 down)
Absolute magnetization: 60.2082 μB (∫|ρ↑−ρ↓|, with the PAW one-centre terms)
E sigma→0 (E₀):  -379807.818048 eV

The lowest order after its own relaxation in r²SCAN+U+D4, polymorph S2.
An atom of Dy ended this relaxation with a far smaller moment than the search's lowest state has, so this is probably an excited state, and what is calculated from it is unreliable
state         atoms  volume (Å³ an atom)  space group  E (eV)         gap (eV)  moments (μB)
lowest order  40     13.671               P2_1/m       -190111.72978  0.35      Dy +4.92,+4.92,+4.94,+4.94,+4.93,+2.96



Our DFT code, the run with spin–orbit coupling, polymorph S2. Fully relativistic potentials give this energy a zero of its own.
r²SCAN+U gives a shell that isn't half full too little orbital moment, in an f shell by several times, so its orbital and total moments here are unreliable
Magnetization: |M| = 29.7250 μB,  M = (+29.7250, -0.0017, +0.0094) μB
E sigma→0 (E₀):  -189787.637861 eV
--- Hubbard shell moments (per corrected site; Tr N in electrons; μ in μ_B) ---
  shell 0 (Dy): Tr N=9.0108  μ_S=(+4.8727, -0.0006, -0.0002)  μ_L=(+0.7944, -0.0101, -0.0054)  μ=(+5.6671, -0.0107, -0.0056)
  shell 1 (Dy): Tr N=9.0105  μ_S=(+4.8730, -0.0008, -0.0003)  μ_L=(+0.7939, -0.0131, -0.0075)  μ=(+5.6668, -0.0139, -0.0079)
  shell 2 (Dy): Tr N=9.0146  μ_S=(+4.8721, -0.0000, +0.0025)  μ_L=(+0.7658, -0.0003, +0.0455)  μ=(+5.6379, -0.0003, +0.0480)
  shell 3 (Dy): Tr N=9.0149  μ_S=(+4.8719, +0.0000, +0.0025)  μ_L=(+0.7661, +0.0001, +0.0454)  μ=(+5.6380, +0.0001, +0.0480)
  shell 4 (Dy): Tr N=9.0136  μ_S=(+4.8709, +0.0000, +0.0021)  μ_L=(+0.7713, +0.0002, +0.0434)  μ=(+5.6422, +0.0002, +0.0455)
  (the other shells' lines are left out)

Our DFT code, high-frequency dielectric response in HSE06, polymorph S2
The run left the spins that it started with, so it sets no share of exact exchange, and the final method is HSE06+D4.

### Limits

An order is the lowest only among the collinear ones that were tried, and on the one state of the open shells that they started from. Any temperature is for classical spins with fitted couplings. For an open f shell that isn't half filled, those leave out the shell's large anisotropy, and the temperature is no prediction.

## Charges and bonding of Dy3Au4F13 in polymorph S2

It is one ordered structure, in space group P21/m.

Bader's analysis divides space at the surfaces across which the electron density has no gradient, so that each nucleus has a basin. The basins were found in the density of all electrons, rebuilt from the projector-augmented waves, with the weights of Yu and Trinkle in critic2. The smooth valence density was then added up in them, since a grid can't resolve the cusps at the nuclei.

The cell has 40 atoms, and these vectors in Å, which fix the axes x, y and z and all fractional coordinates: a₁ = (4.2819, 0.0000, 0.0159); a₂ = (0.0000, 6.6870, 0.0000); a₃ = (-1.6016, 0.0000, 18.7005). The 4f electrons of Dy are kept in the core, so their levels, moments and transitions are left out. The density is that of r²SCAN+rVV10 in VASP at 600 eV, on a 6×4×2 mesh of k-points, and is tabulated on a grid of 64×96×270 points.

```
       N       E                     dE             d eps       ncg     rms          rms(c)
DAV:   1    -0.778855352949E+03   -0.77886E+03   -0.10215E+01 19088   0.191E+01    0.126E+01
DAV:   2    -0.778828401880E+03    0.26951E-01   -0.98349E-01 19264   0.802E+00    0.764E+00
DAV:   3    -0.778824567876E+03    0.38340E-02   -0.19760E-01 21416   0.291E+00    0.356E+00
DAV:   4    -0.778824657921E+03   -0.90044E-04   -0.18528E-02 20256   0.143E+00    0.790E-01
DAV:   5    -0.778823483861E+03    0.11741E-02   -0.97689E-03 20200   0.836E-01    0.253E-01
DAV:   6    -0.778823445826E+03    0.38035E-04   -0.15365E-03 20272   0.244E-01    0.171E-01
DAV:   7    -0.778823449476E+03   -0.36496E-05   -0.15737E-04 17944   0.853E-02    0.881E-02
DAV:   8    -0.778823437897E+03    0.11578E-04   -0.95356E-06  8296   0.723E-02
   1 F= -.77882344E+03 E0= -.77882344E+03  d E =-.369423E-08
```

This is critic2's table, with the atoms in order of atomic number. Volumes are in bohr³, each of 0.14818 Å³. The last column has the valence electrons in each basin, and the columns cp, ncp and mult, which label the sites, aren't used. Nor are Pop and Lap, the sums of the whole density and its Laplacian, which the cusps spoil.

```
* Integrated atomic properties
# Integrable properties 1 to 4
# Id   cp   ncp   Name  Z   mult     Volume            Pop             Lap          electrons
  1    1    1      F    9   --   7.41916987E+01  9.97746044E+00 -1.87015395E+01  7.76471668E+00
  2    2    2      F    9   --   7.36539562E+01  9.73430559E+00  1.81194901E+01  7.76098666E+00
  3    3    3      F    9   --   7.78555703E+01  9.80025594E+00 -3.60338546E+00  7.75329658E+00
  4    4    3      F    9   --   7.78555703E+01  9.80025594E+00 -3.60338546E+00  7.75329658E+00
  5    5    2      F    9   --   7.36539562E+01  9.73430559E+00  1.81194900E+01  7.76098666E+00
  6    6    4      F    9   --   8.32491851E+01  9.78224017E+00 -5.09976978E-01  7.77913466E+00
  7    7    2      F    9   --   7.36539562E+01  9.73430559E+00  1.81194901E+01  7.76098666E+00
  8    8    1      F    9   --   7.41916987E+01  9.97746044E+00 -1.87015389E+01  7.76471668E+00
  9    9    4      F    9   --   8.32491851E+01  9.78224017E+00 -5.09976977E-01  7.77913466E+00
  10   10   2      F    9   --   7.36539562E+01  9.73430559E+00  1.81194900E+01  7.76098666E+00
  11   11   3      F    9   --   7.78555703E+01  9.80025594E+00 -3.60338547E+00  7.75329658E+00
  12   12   3      F    9   --   7.78555703E+01  9.80025594E+00 -3.60338547E+00  7.75329658E+00
  13   13   5      F    9   --   8.52568918E+01  9.66136438E+00 -4.73738272E+01  7.58789112E+00
  14   14   6      F    9   --   8.57965518E+01  9.66004158E+00  9.50739524E-01  7.58722298E+00
  15   15   7      F    9   --   7.99555122E+01  9.74556867E+00  3.70856821E+00  7.61052384E+00
  16   16   7      F    9   --   7.99555122E+01  9.74556867E+00  3.70856813E+00  7.61052384E+00
  17   17   8      F    9   --   8.51256972E+01  9.73130659E+00  4.97227342E+01  7.72349295E+00
  18   18   1      F    9   --   7.41916987E+01  9.97746044E+00 -1.87015389E+01  7.76471668E+00
  19   19   7      F    9   --   7.99555122E+01  9.74556867E+00  3.70843244E+00  7.61052384E+00
  20   20   6      F    9   --   8.57965518E+01  9.66004158E+00  9.50739524E-01  7.58722298E+00
  21   21   9      F    9   --   8.18159684E+01  9.80551615E+00  2.20070479E-01  7.77392719E+00
  22   22   9      F    9   --   8.18159684E+01  9.80551615E+00  2.20070480E-01  7.77392719E+00
  23   23   5      F    9   --   8.52568918E+01  9.66136438E+00 -4.73739333E+01  7.58789112E+00
  24   24   1      F    9   --   7.41916987E+01  9.97746044E+00 -1.87015395E+01  7.76471668E+00
  25   25   7      F    9   --   7.99555122E+01  9.74556867E+00  3.70843289E+00  7.61052384E+00
  26   26   8      F    9   --   8.51256972E+01  9.73130659E+00  4.97225953E+01  7.72349295E+00
  27   27   10     Dy   66  --   8.49292043E+01  6.10058752E+01  1.03884765E+00  6.69295066E+00
  28   28   10     Dy   66  --   8.49292043E+01  6.10058752E+01  1.03884765E+00  6.69295066E+00
  29   29   11     Dy   66  --   8.22055259E+01  6.33834725E+01 -1.10498324E+00  6.70136880E+00
  30   30   11     Dy   66  --   8.22055259E+01  6.33834725E+01 -1.10498325E+00  6.70136880E+00
  31   31   12     Dy   66  --   8.36315911E+01  6.32668221E+01  9.98319632E-01  6.68526427E+00
  32   32   12     Dy   66  --   8.36315911E+01  6.32668221E+01  9.98319632E-01  6.68526427E+00
  33   33   13     Au   79  --   1.11118585E+02  7.15230059E+01  1.74979832E-01  1.74686840E+01
  34   34   13     Au   79  --   1.11118585E+02  7.15230059E+01  1.74980459E-01  1.74686840E+01
  35   35   14     Au   79  --   1.34594505E+02  8.02185303E+01 -6.57034529E+01  1.85351779E+01
  36   36   15     Au   79  --   1.41022394E+02  7.86266177E+01  1.27286248E-01  1.88533086E+01
  37   37   16     Au   79  --   1.37206881E+02  4.54993506E+03  6.24132691E+01  1.88325272E+01
  38   38   16     Au   79  --   1.37206881E+02  4.54993505E+03  6.24132688E+01  1.88325272E+01
  39   39   14     Au   79  --   1.34594505E+02  8.02185303E+01 -6.57034843E+01  1.85351779E+01
  40   40   15     Au   79  --   1.41022394E+02  7.86266177E+01  1.27286283E-01  1.88533086E+01
------------------------------------------------------------------------------------------------
  Sum                            3.61453291E+03  1.01902301E+04 -2.84555809E-09  3.87999996E+02
```

critic2 took 3.7 s, reading the grids included, with 16 threads (Intel(R) Xeon(R) Processor @ 2.80GHz).

The basins hold 388.000 of the cell's 388 valence electrons, and fill 535.62 of its 535.62 Å³. An atom's charge is the valence count that the calculation gives it, less the electrons N in its basin. Its radius is that of a sphere of the basin's volume.

| Site | Atoms | Fractional position | Valence | N | Charge (e) | Volume (Å³) | Radius (Å) |
| --- | --- | --- | --- | --- | --- | --- | --- |
| Dy1 | 2 | 0.148 0.750 0.788 | 9 | 6.693 | +2.307 | 12.59 | 1.44 |
| Dy2 | 2 | 0.574 0.750 0.958 | 9 | 6.701 | +2.299 | 12.18 | 1.43 |
| Dy3 | 2 | 0.281 0.750 0.132 | 9 | 6.685 | +2.315 | 12.39 | 1.44 |
| Au1 | 2 | 0.883 0.750 0.320 | 19 | 17.469 | +1.531 | 16.47 | 1.58 |
| Au2 | 2 | 0.440 0.250 0.386 | 19 | 18.535 | +0.465 | 19.94 | 1.68 |
| Au3 | 2 | 0.007 0.750 0.522 | 19 | 18.853 | +0.147 | 20.90 | 1.71 |
| Au4 | 2 | 0.500 0.500 0.500 | 19 | 18.832 | +0.168 | 20.33 | 1.69 |
| F1 | 4 | 0.497 0.436 0.145 | 7 | 7.765 | -0.765 | 10.99 | 1.38 |
| F2 | 4 | 0.737 0.434 0.972 | 7 | 7.761 | -0.761 | 10.91 | 1.38 |
| F3 | 4 | 0.980 0.054 0.799 | 7 | 7.753 | -0.753 | 11.54 | 1.40 |
| F4 | 2 | 0.772 0.750 0.079 | 7 | 7.779 | -0.779 | 12.34 | 1.43 |
| F5 | 2 | 0.510 0.750 0.255 | 7 | 7.588 | -0.588 | 12.63 | 1.44 |
| F6 | 2 | 0.251 0.750 0.388 | 7 | 7.587 | -0.587 | 12.71 | 1.45 |
| F7 | 4 | 0.124 0.544 0.674 | 7 | 7.611 | -0.611 | 11.85 | 1.41 |
| F8 | 2 | 0.378 0.250 0.269 | 7 | 7.723 | -0.723 | 12.61 | 1.44 |
| F9 | 2 | 0.955 0.250 0.094 | 7 | 7.774 | -0.774 | 12.12 | 1.43 |

For an error bar the charges were found again in r²SCAN with lighter settings: 500 eV, a 3×2×1 mesh, a grid of 54×80×240 points and no rVV10.

```
* Integrated atomic properties
# Integrable properties 1 to 4
# Id   cp   ncp   Name  Z   mult     Volume            Pop             Lap          electrons
  1    1    1      F    9   --   7.41028377E+01  9.93324046E+00  3.20464001E+01  7.76578577E+00
  2    2    2      F    9   --   7.35813641E+01  9.72837505E+00 -5.20527465E+01  7.76203792E+00
  3    3    3      F    9   --   7.77526598E+01  9.81984908E+00 -1.34717840E+01  7.75393363E+00
  4    4    3      F    9   --   7.77526598E+01  9.81984908E+00 -1.34717844E+01  7.75393363E+00
  5    5    2      F    9   --   7.35813641E+01  9.72837505E+00 -5.20527463E+01  7.76203792E+00
  6    6    4      F    9   --   8.32229881E+01  9.97138489E+00  1.22785738E+01  7.78018871E+00
  7    7    2      F    9   --   7.35813641E+01  9.72837505E+00 -5.20527468E+01  7.76203792E+00
  8    8    1      F    9   --   7.41028377E+01  9.93324046E+00  3.20463983E+01  7.76578577E+00
  9    9    4      F    9   --   8.32229881E+01  9.97138489E+00  1.22785731E+01  7.78018871E+00
  10   10   2      F    9   --   7.35813641E+01  9.72837505E+00 -5.20527466E+01  7.76203792E+00
  11   11   3      F    9   --   7.77526598E+01  9.81984908E+00 -1.34717839E+01  7.75393363E+00
  12   12   3      F    9   --   7.77526598E+01  9.81984908E+00 -1.34717843E+01  7.75393363E+00
  13   13   5      F    9   --   8.52636562E+01  9.57780252E+00 -2.94468174E+01  7.58709481E+00
  14   14   6      F    9   --   8.61060654E+01  9.62116317E+00 -9.23297188E+00  7.58832663E+00
  15   15   7      F    9   --   7.96284787E+01  9.52786699E+00  1.15522181E+01  7.60902648E+00
  16   16   7      F    9   --   7.96284787E+01  9.52786699E+00  1.15522179E+01  7.60902648E+00
  17   17   8      F    9   --   8.53105022E+01  9.66735487E+00  3.07069584E+01  7.72706234E+00
  18   18   1      F    9   --   7.41028377E+01  9.93324046E+00  3.20463980E+01  7.76578577E+00
  19   19   7      F    9   --   7.96284787E+01  9.52786699E+00  1.15522337E+01  7.60902648E+00
  20   20   6      F    9   --   8.61060654E+01  9.62116317E+00 -9.23297180E+00  7.58832663E+00
  21   21   9      F    9   --   8.18387810E+01  9.74194175E+00  2.92202749E+00  7.77509734E+00
  22   22   9      F    9   --   8.18387810E+01  9.74194175E+00  2.92202753E+00  7.77509734E+00
  23   23   5      F    9   --   8.52636562E+01  9.57780252E+00 -2.94468164E+01  7.58709481E+00
  24   24   1      F    9   --   7.41028377E+01  9.93324046E+00  3.20464003E+01  7.76578577E+00
  25   25   7      F    9   --   7.96284787E+01  9.52786699E+00  1.15522330E+01  7.60902648E+00
  26   26   8      F    9   --   8.53105022E+01  9.66735487E+00  3.07069462E+01  7.72706234E+00
  27   27   10     Dy   66  --   8.51180886E+01  4.52839916E+02 -2.75111451E+01  6.69094252E+00
  28   28   10     Dy   66  --   8.51180886E+01  4.52839916E+02 -2.75111451E+01  6.69094252E+00
  29   29   11     Dy   66  --   8.23552895E+01  4.00143812E+02  6.29413279E+01  6.69825245E+00
  30   30   11     Dy   66  --   8.23552895E+01  4.00143812E+02  6.29413280E+01  6.69825245E+00
  31   31   12     Dy   66  --   8.38036653E+01  6.30697186E+01  1.06175973E+00  6.68241279E+00
  32   32   12     Dy   66  --   8.38036653E+01  6.30697186E+01  1.06175984E+00  6.68241279E+00
  33   33   13     Au   79  --   1.11202076E+02  8.26758314E+01 -1.11386032E+01  1.74700472E+01
  34   34   13     Au   79  --   1.11202076E+02  8.26758314E+01 -1.11386033E+01  1.74700472E+01
  35   35   14     Au   79  --   1.35390895E+02  8.27589240E+01 -8.22922820E+01  1.85481305E+01
  36   36   15     Au   79  --   1.40907631E+02  7.54081076E+01  7.14136455E+00  1.88501304E+01
  37   37   16     Au   79  --   1.36616136E+02  7.23691886E+03  8.64215942E+01  1.88207493E+01
  38   38   16     Au   79  --   1.36616136E+02  7.23691884E+03  8.64215931E+01  1.88207493E+01
  39   39   14     Au   79  --   1.35390895E+02  8.27589240E+01 -8.22922329E+01  1.85481305E+01
  40   40   15     Au   79  --   1.40907631E+02  7.54081076E+01  7.14137882E+00  1.88501304E+01
------------------------------------------------------------------------------------------------
  Sum                            3.61453291E+03  1.70408269E+04 -4.11362233E-09  3.88000005E+02
```

critic2 took 4.3 s, reading the grids included, with 16 threads (AMD EPYC).

Then they were found with those settings in the hybrid HSE06.

```
       N       E                     dE             d eps       ncg     rms          rms(c)
DAV:   1    -0.236091433642E+03   -0.23609E+03   -0.58997E+00  2784   0.164E+01    0.141E+01
DAV:   2    -0.236173687317E+03   -0.82254E-01   -0.50890E-01  2920   0.450E+00    0.126E+01
DAV:   3    -0.236166722826E+03    0.69645E-02   -0.51043E-02  2916   0.153E+00    0.964E+00
DAV:   4    -0.236163119607E+03    0.36032E-02   -0.12376E-02  2304   0.794E-01    0.726E+00
DAV:   5    -0.236161687982E+03    0.14316E-02   -0.40762E-03  1280   0.463E-01    0.535E+00
DAV:   6    -0.236160996087E+03    0.69189E-03   -0.25882E-03  1116   0.358E-01    0.389E+00
DAV:   7    -0.236160682754E+03    0.31333E-03   -0.15535E-03   916   0.355E-01    0.297E+00
DAV:   8    -0.236160578519E+03    0.10423E-03   -0.17270E-03   896   0.326E-01    0.219E+00
DAV:   9    -0.236160558443E+03    0.20076E-04   -0.13041E-03   872   0.324E-01    0.171E+00
DAV:  10    -0.236160567981E+03   -0.95376E-05   -0.11073E-03   864   0.285E-01    0.125E+00
DAV:  11    -0.236160587980E+03   -0.19999E-04   -0.89339E-04   864   0.269E-01    0.997E-01
DAV:  12    -0.236160601593E+03   -0.13614E-04   -0.69671E-04   864   0.232E-01    0.726E-01
DAV:  13    -0.236160608540E+03   -0.69467E-05   -0.53465E-04   872   0.206E-01    0.589E-01
DAV:  14    -0.236160606618E+03    0.19217E-05   -0.39839E-04   852   0.181E-01
   1 F= -.23616061E+03 E0= -.23616061E+03  d E =-.411674E-62
```

```
* Integrated atomic properties
# Integrable properties 1 to 4
# Id   cp   ncp   Name  Z   mult     Volume            Pop             Lap          electrons
  1    1    1      F    9   --   7.41083114E+01  9.93967634E+00  3.05779313E+01  7.77160015E+00
  2    2    2      F    9   --   7.36066096E+01  9.73487880E+00 -4.91354988E+01  7.76756031E+00
  3    3    3      F    9   --   7.78402805E+01  9.82933213E+00 -1.26332609E+01  7.76307692E+00
  4    4    3      F    9   --   7.78402822E+01  9.82933217E+00 -1.26332285E+01  7.76307697E+00
  5    5    2      F    9   --   7.36066093E+01  9.73487870E+00 -4.91354662E+01  7.76756027E+00
  6    6    4      F    9   --   8.33004973E+01  9.97794605E+00  1.17046076E+01  7.78593206E+00
  7    7    2      F    9   --   7.36066101E+01  9.73487876E+00 -4.91354920E+01  7.76756027E+00
  8    8    1      F    9   --   7.41083078E+01  9.93967632E+00  3.05779759E+01  7.77160007E+00
  9    9    4      F    9   --   8.33004967E+01  9.97794604E+00  1.17046322E+01  7.78593208E+00
  10   10   2      F    9   --   7.36066099E+01  9.73487868E+00 -4.91354608E+01  7.76756025E+00
  11   11   3      F    9   --   7.78402796E+01  9.82933218E+00 -1.26331757E+01  7.76307695E+00
  12   12   3      F    9   --   7.78402813E+01  9.82933217E+00 -1.26331798E+01  7.76307693E+00
  13   13   5      F    9   --   8.55666186E+01  9.58966832E+00 -3.59431317E+01  7.59933101E+00
  14   14   6      F    9   --   8.68538085E+01  9.64227469E+00 -1.07860718E+01  7.61000630E+00
  15   15   7      F    9   --   8.00067747E+01  9.54289577E+00  5.88761331E+00  7.62432086E+00
  16   16   7      F    9   --   8.00067747E+01  9.54289580E+00  5.88762143E+00  7.62432084E+00
  17   17   8      F    9   --   8.56060854E+01  9.68175461E+00  3.75023089E+01  7.74132112E+00
  18   18   1      F    9   --   7.41083085E+01  9.93967637E+00  3.05779480E+01  7.77160010E+00
  19   19   7      F    9   --   8.00067743E+01  9.54289579E+00  5.88761485E+00  7.62432073E+00
  20   20   6      F    9   --   8.68538099E+01  9.64227469E+00 -1.07860737E+01  7.61000644E+00
  21   21   9      F    9   --   8.19241523E+01  9.74871455E+00  5.51986368E+00  7.78098969E+00
  22   22   9      F    9   --   8.19241500E+01  9.74871461E+00  5.51982038E+00  7.78098959E+00
  23   23   5      F    9   --   8.55666215E+01  9.58966835E+00 -3.59430575E+01  7.59933116E+00
  24   24   1      F    9   --   7.41083109E+01  9.93967630E+00  3.05779573E+01  7.77160016E+00
  25   25   7      F    9   --   8.00067753E+01  9.54289580E+00  5.88760009E+00  7.62432076E+00
  26   26   8      F    9   --   8.56060829E+01  9.68175457E+00  3.75021589E+01  7.74132107E+00
  27   27   10     Dy   66  --   8.49383617E+01  4.52820232E+02 -2.66878302E+01  6.67124899E+00
  28   28   10     Dy   66  --   8.49383557E+01  4.52820232E+02 -2.66878091E+01  6.67124898E+00
  29   29   11     Dy   66  --   8.22081069E+01  4.00125638E+02  5.84540789E+01  6.67948205E+00
  30   30   11     Dy   66  --   8.22081069E+01  4.00125638E+02  5.84540989E+01  6.67948212E+00
  31   31   12     Dy   66  --   8.36517823E+01  6.30515064E+01  4.50741424E-01  6.66396669E+00
  32   32   12     Dy   66  --   8.36517892E+01  6.30515065E+01  4.50752926E-01  6.66396680E+00
  33   33   13     Au   79  --   1.10006188E+02  8.26187431E+01 -1.05194346E+01  1.74148437E+01
  34   34   13     Au   79  --   1.10006190E+02  8.26187432E+01 -1.05194374E+01  1.74148439E+01
  35   35   14     Au   79  --   1.34895387E+02  8.27532998E+01 -1.00794603E+02  1.85442194E+01
  36   36   15     Au   79  --   1.40756715E+02  7.53977988E+01  9.08760101E+00  1.88409449E+01
  37   37   16     Au   79  --   1.36434802E+02  7.23685088E+03  1.12618154E+02  1.88146001E+01
  38   38   16     Au   79  --   1.36434799E+02  7.23685085E+03  1.12618040E+02  1.88146001E+01
  39   39   14     Au   79  --   1.34895387E+02  8.27532996E+01 -1.00794509E+02  1.85442194E+01
  40   40   15     Au   79  --   1.40756715E+02  7.53977989E+01  9.08759955E+00  1.88409449E+01
------------------------------------------------------------------------------------------------
  Sum                            3.61453291E+03  1.70407040E+04 -4.03296241E-09  3.88000005E+02
```

The error bar is the root of the sum of the squares of the two changes in each element's mean. It covers the settings and the choice between these two functionals, and not the choice of how to divide space.

| Element | First run (e) | Lighter settings (e) | HSE06 (e) | ± |
| --- | --- | --- | --- | --- |
| Dy | +2.307 | +2.309 | +2.328 | 0.019 |
| Au | +0.578 | +0.578 | +0.596 | 0.019 |
| F | -0.710 | -0.711 | -0.721 | 0.010 |

Hirshfeld's rule divides space otherwise. It shares the density at each point among the atoms in proportion to their free, neutral densities, and usually gives smaller charges. Here it was applied to the smooth valence density of the first run.

```
* Integrated atomic properties
# Integrable properties 1 to 4
# Id   cp   ncp   Name  Z   mult     Volume            Pop             Lap          electrons
  1    1    1      F    9   --   5.27668871E+01  9.45266924E+00 -2.26602279E+00  7.23203931E+00
  2    2    2      F    9   --   5.23228568E+01  9.20186426E+00 -2.28886945E+00  7.22050561E+00
  3    3    3      F    9   --   5.61081255E+01  9.32888376E+00 -2.01685513E+00  7.27341290E+00
  4    4    3      F    9   --   5.61081255E+01  9.32888376E+00 -2.01685513E+00  7.27341290E+00
  5    5    2      F    9   --   5.23228568E+01  9.20186426E+00 -2.28886945E+00  7.22050561E+00
  6    6    4      F    9   --   5.61171635E+01  9.24050429E+00 -2.29259507E+00  7.23214519E+00
  7    7    2      F    9   --   5.23228568E+01  9.20186426E+00 -2.28886945E+00  7.22050561E+00
  8    8    1      F    9   --   5.27668871E+01  9.45266924E+00 -2.26602279E+00  7.23203931E+00
  9    9    4      F    9   --   5.61171635E+01  9.24050429E+00 -2.29259507E+00  7.23214519E+00
  10   10   2      F    9   --   5.23228568E+01  9.20186426E+00 -2.28886945E+00  7.22050561E+00
  11   11   3      F    9   --   5.61081255E+01  9.32888376E+00 -2.01685513E+00  7.27341290E+00
  12   12   3      F    9   --   5.61081255E+01  9.32888376E+00 -2.01685513E+00  7.27341290E+00
  13   13   5      F    9   --   6.21969212E+01  9.25248902E+00 -1.76192722E+00  7.17548444E+00
  14   14   6      F    9   --   6.66877963E+01  9.31786698E+00 -1.47416319E+00  7.24325623E+00
  15   15   7      F    9   --   6.00420125E+01  9.33834704E+00 -1.75882858E+00  7.20062264E+00
  16   16   7      F    9   --   6.00420125E+01  9.33834704E+00 -1.75882858E+00  7.20062264E+00
  17   17   8      F    9   --   5.97150476E+01  9.25440922E+00 -2.00899590E+00  7.24257928E+00
  18   18   1      F    9   --   5.27668871E+01  9.45266924E+00 -2.26602279E+00  7.23203931E+00
  19   19   7      F    9   --   6.00420125E+01  9.33834704E+00 -1.75882858E+00  7.20062264E+00
  20   20   6      F    9   --   6.66877963E+01  9.31786698E+00 -1.47416319E+00  7.24325623E+00
  21   21   9      F    9   --   5.52407944E+01  9.26060684E+00 -2.30962557E+00  7.22311790E+00
  22   22   9      F    9   --   5.52407944E+01  9.26060684E+00 -2.30962557E+00  7.22311790E+00
  23   23   5      F    9   --   6.21969212E+01  9.25248902E+00 -1.76192722E+00  7.17548444E+00
  24   24   1      F    9   --   5.27668871E+01  9.45266924E+00 -2.26602279E+00  7.23203931E+00
  25   25   7      F    9   --   6.00420125E+01  9.33834704E+00 -1.75882858E+00  7.20062264E+00
  26   26   8      F    9   --   5.97150476E+01  9.25440922E+00 -2.00899590E+00  7.24257928E+00
  27   27   10     Dy   66  --   1.67213292E+02  6.26800531E+01  7.25051077E+00  8.39086514E+00
  28   28   10     Dy   66  --   1.67213292E+02  6.26800531E+01  7.25051077E+00  8.39086514E+00
  29   29   11     Dy   66  --   1.51713882E+02  6.49971124E+01  6.91466177E+00  8.33640156E+00
  30   30   11     Dy   66  --   1.51713882E+02  6.49971124E+01  6.91466177E+00  8.33640156E+00
  31   31   12     Dy   66  --   1.60674929E+02  6.49061697E+01  7.09487749E+00  8.34787882E+00
  32   32   12     Dy   66  --   1.60674929E+02  6.49061697E+01  7.09487749E+00  8.34787882E+00
  33   33   13     Au   79  --   1.49849843E+02  7.24125391E+01  3.48578109E+00  1.83642401E+01
  34   34   13     Au   79  --   1.49849843E+02  7.24125391E+01  3.48578109E+00  1.83642401E+01
  35   35   14     Au   79  --   1.49077011E+02  8.04322897E+01  9.11813317E-01  1.87491776E+01
  36   36   15     Au   79  --   1.44017744E+02  7.86952157E+01  1.51746781E-02  1.89219406E+01
  37   37   16     Au   79  --   1.42282265E+02  4.55002225E+03  8.35639749E-01  1.89197501E+01
  38   38   16     Au   79  --   1.42282265E+02  4.55002224E+03  8.35639797E-01  1.89197501E+01
  39   39   14     Au   79  --   1.49077011E+02  8.04322897E+01  9.11813317E-01  1.87491776E+01
  40   40   15     Au   79  --   1.44017744E+02  7.86952157E+01  1.51746782E-02  1.89219406E+01
------------------------------------------------------------------------------------------------
  Sum                            3.61453291E+03  1.01902301E+04  7.03477893E-08  3.87999996E+02
```

critic2 took 15.1 s, reading the grids included, with 16 threads (Intel(R) Xeon(R) Processor @ 2.80GHz).

| Element | Valence | Mean N | Hirshfeld charge (e) | Bader charge (e) |
| --- | --- | --- | --- | --- |
| Dy | 9 | 8.358 | +0.642 | +2.307 |
| Au | 19 | 18.739 | +0.261 | +0.578 |
| F | 7 | 7.228 | -0.228 | -0.710 |

The nominal charges are oxidation states that were assumed with the composition, and not calculated, so they need not be this structure's. Against them the mean Bader charges are Dy +2.31 for +3 (77%), Au +0.58 for +1 (58%) and F -0.71 for -1 (71%).

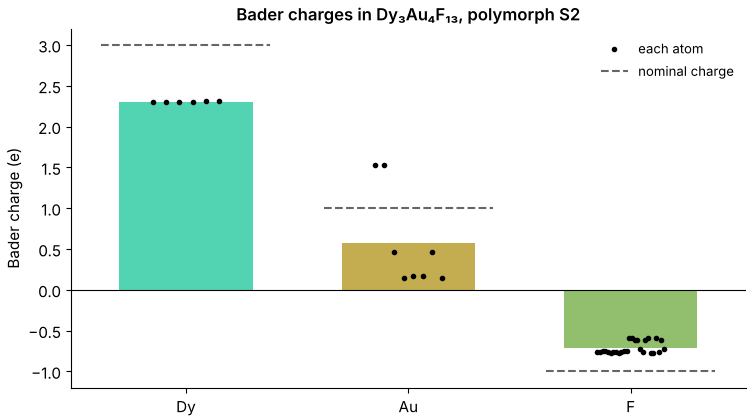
The Bader charge of each atom (dots) and each element's mean (bars), with the assumed nominal charges (dashed).

Neighbours are pairs with no third atom in the sphere that they span, and within 1.2 times either atom's nearest distance, with each distance scaled by the two covalent radii. A contact with under a fifth of the density of the densest one between the same elements is left out, as is one whose line dips twice. Along each pair's straight line the density of all electrons was interpolated, and its least value found. That lies close to the bond critical point of an unbent bond. It is low where closed shells touch, and higher where electrons are shared. Its place divides the distance into two radii.

| Pair | Distance (Å) | In the cell | Least density (e/Å³) | First radius (Å) | Second radius (Å) |
| --- | --- | --- | --- | --- | --- |
| Au1–F5 | 1.930 | 2 | 0.934 | 1.02 | 0.91 |
| Au1–F6 | 1.937 | 2 | 0.921 | 1.03 | 0.91 |
| Au1–F7 | 1.969 | 4 | 0.841 | 1.04 | 0.93 |
| Au2–F8 | 2.202 | 2 | 0.481 | 1.19 | 1.01 |
| Au2–Au3 | 2.675 | 2 | 0.417 | 1.34 | 1.34 |
| Au2–Au4 | 2.705 | 4 | 0.398 | 1.38 | 1.33 |
| Au3–Au4 | 2.745 | 4 | 0.358 | 1.37 | 1.37 |
| Au3–Au4 | 2.750 | 4 | 0.348 | 1.38 | 1.38 |
| Au2–Au3 | 2.810 | 2 | 0.321 | 1.41 | 1.41 |
| Dy1–F3 | 2.172 | 4 | 0.524 | 1.17 | 1.00 |
| Dy3–F3 | 2.212 | 4 | 0.468 | 1.19 | 1.02 |
| Dy2–F2 | 2.233 | 4 | 0.447 | 1.21 | 1.03 |
| Dy1–F1 | 2.270 | 4 | 0.403 | 1.20 | 1.07 |
| Dy1–F9 | 2.293 | 2 | 0.384 | 1.22 | 1.08 |
| Dy2–F1 | 2.296 | 4 | 0.380 | 1.22 | 1.08 |
| Dy2–F2 | 2.297 | 4 | 0.378 | 1.22 | 1.08 |
| Dy3–F1 | 2.297 | 4 | 0.372 | 1.22 | 1.08 |
| Dy3–F2 | 2.307 | 4 | 0.368 | 1.22 | 1.08 |
| Dy2–F9 | 2.317 | 2 | 0.356 | 1.23 | 1.09 |
| Dy3–F4 | 2.320 | 2 | 0.353 | 1.23 | 1.09 |
| Dy2–F4 | 2.354 | 2 | 0.329 | 1.25 | 1.11 |
| Dy1–F8 | 2.364 | 2 | 0.313 | 1.25 | 1.11 |
| Dy2–F9 | 2.394 | 2 | 0.291 | 1.27 | 1.13 |
| Dy3–F4 | 2.397 | 2 | 0.294 | 1.27 | 1.13 |
| Dy1–F8 | 2.411 | 2 | 0.278 | 1.28 | 1.13 |
| Dy3–F5 | 2.440 | 2 | 0.235 | 1.32 | 1.12 |
| Dy1–F7 | 2.528 | 4 | 0.199 | 1.34 | 1.19 |

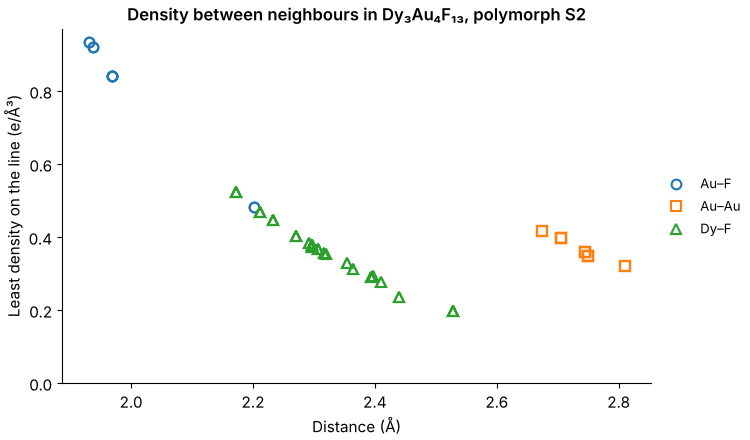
The least electron density on the straight line between each pair of neighbours, against their distance.

This is the density in e/Å³ along the densest contact of each pair of elements, against the share of the way from the first atom to the second.

| Share | Au–F, 1.93 Å | Au–Au, 2.67 Å | Dy–F, 2.17 Å |
| --- | --- | --- | --- |
| 0.15 | 96.2 | 24.3 | 64.8 |
| 0.20 | 27.3 | 10.2 | 19.2 |
| 0.25 | 12.8 | 4.68 | 7.83 |
| 0.30 | 6.8 | 2.18 | 4.24 |
| 0.35 | 3.62 | 1.11 | 2.41 |
| 0.40 | 2.02 | 0.659 | 1.37 |
| 0.45 | 1.27 | 0.47 | 0.815 |
| 0.50 | 0.977 | 0.417 | 0.571 |
| 0.55 | 0.949 | 0.464 | 0.529 |
| 0.60 | 1.14 | 0.649 | 0.655 |
| 0.65 | 1.58 | 1.1 | 0.991 |
| 0.70 | 2.37 | 2.18 | 1.66 |
| 0.75 | 3.71 | 4.7 | 2.88 |
| 0.80 | 5.84 | 10.3 | 5.06 |
| 0.85 | 8.77 | 24.4 | 8.5 |

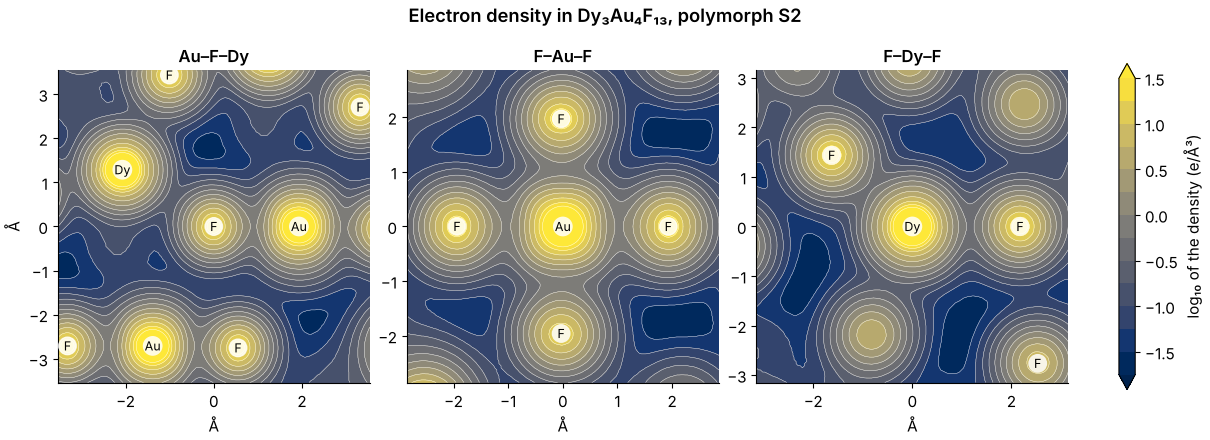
The density of all electrons in planes through Au–F–Dy, F–Au–F and F–Dy–F, with contours a quarter of a decade apart. Atoms within 0.35 Å of a plane are labelled.

The electron localisation function, ELF, is near 1 where electrons pair, 0.5 in a uniform gas, and near 0 between closed shells. It was found from the smooth valence orbitals on a grid of 28×40×112 points, so it is only qualitative near a nucleus, and means nothing inside the cores. These are its values along the same lines.

| Share | Au–F | Au–Au | Dy–F |
| --- | --- | --- | --- |
| 0.25 | 0.55 | 0.56 | 0.21 |
| 0.30 | 0.47 | 0.46 | 0.31 |
| 0.35 | 0.36 | 0.36 | 0.33 |
| 0.40 | 0.24 | 0.29 | 0.27 |
| 0.45 | 0.18 | 0.26 | 0.20 |
| 0.50 | 0.17 | 0.25 | 0.16 |
| 0.55 | 0.29 | 0.25 | 0.23 |
| 0.60 | 0.52 | 0.28 | 0.43 |
| 0.65 | 0.71 | 0.36 | 0.68 |
| 0.70 | 0.78 | 0.46 | 0.81 |
| 0.75 | 0.76 | 0.56 | 0.83 |

| Pair | Mean ELF where the density is least |
| --- | --- |
| Au–F | 0.20 |
| Au–Au | 0.23 |
| Dy–F | 0.13 |

Its maxima above 0.6 that lie over 0.45 Å from every nucleus mark bonding pairs, lone pairs, or the closed outer shell of an anion or a cation. One this close to a heavy atom can lie inside its core. In a void with almost no density the function is unreliable. Those over 0.5 Å beyond the nearest atom's covalent radius aren't listed. This is the highest beside each site.

| Nearest site | ELF | Fractional position | Distance (Å) | Next nearest | Its distance (Å) |
| --- | --- | --- | --- | --- | --- |
| F5 | 0.87 | 0.571 0.300 0.732 | 0.55 | Au1 | 2.13 |
| F6 | 0.86 | 0.286 0.675 0.384 | 0.53 | Au1 | 2.08 |
| F7 | 0.86 | 0.964 0.450 0.348 | 0.55 | Au1 | 2.09 |
| F2 | 0.85 | 0.857 0.425 0.982 | 0.54 | F2 | 2.10 |
| F8 | 0.85 | 0.607 0.825 0.741 | 0.54 | Dy1 | 2.27 |
| F1 | 0.85 | 0.393 0.100 0.152 | 0.54 | F3 | 2.17 |
| F3 | 0.84 | 0.893 0.925 0.196 | 0.56 | F1 | 2.10 |
| F9 | 0.84 | 0.000 0.825 0.911 | 0.55 | Dy2 | 2.15 |
| F4 | 0.84 | 0.179 0.325 0.920 | 0.54 | Dy3 | 2.18 |
| Au1 | 0.69 | 0.036 0.300 0.670 | 0.51 | F6 | 1.60 |
| Au2 | 0.64 | 0.429 0.250 0.357 | 0.55 | F8 | 1.65 |
| Au3 | 0.64 | 0.107 0.250 0.482 | 0.49 | Au4 | 2.38 |
| Au4 | 0.64 | 0.500 0.425 0.500 | 0.50 | Au2 | 2.43 |

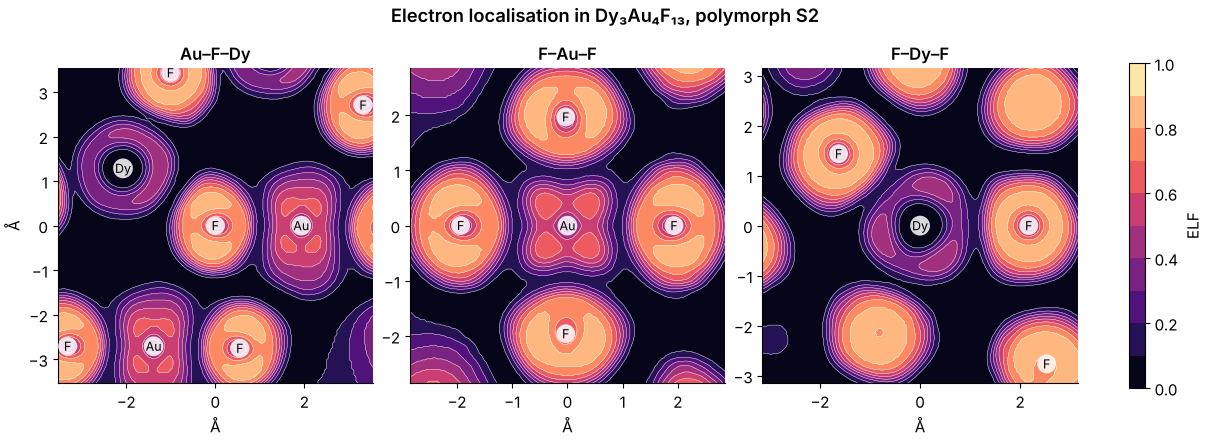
The electron localisation function of the valence electrons in planes through Au–F–Dy, F–Au–F and F–Dy–F. Atoms within 0.35 Å of a plane are labelled, and values inside their cores mean nothing. Any specks or ragged edges where the density is low are numerical noise.

VASP averages an electron's electrostatic energy in the smooth density over a small sphere round each nucleus. Between atoms of one element, a lower energy tends to bind the core electrons more tightly. It isn't a core level, which also feels exchange and correlation, and the true shape of the atom's own shells inside its sphere. So calculated core levels can split by more or less. These are VASP's values in eV, with the atoms in order of atomic number.

```
 average (electrostatic) potential at core
       1-118.2413       2-118.2932       3-117.7942       4-117.7942       5-118.2932
       6-117.9336       7-118.2932       8-118.2413       9-117.9336      10-118.2932
      11-117.7942      12-117.7942      13-119.3582      14-119.7266      15-119.9721
      16-119.9721      17-118.7812      18-118.2413      19-119.9721      20-119.7266
      21-118.1832      22-118.1832      23-119.3582      24-118.2413      25-119.9721
      26-118.7812      27 -37.8593      28 -37.8593      29 -37.5629      30 -37.5629
      31 -37.5546      32 -37.5546      33 -98.3191      34 -98.3191      35 -96.2876
      36 -96.4839      37 -96.5898      38 -96.5898      39 -96.2876      40 -96.4839
```

| Site | Energy at the core (eV) | Below the element's mean (eV) | Madelung potential of the Bader charges (V) | Of the nominal charges (V) |
| --- | --- | --- | --- | --- |
| Dy1 | -37.859 | +0.20 | -22.58 | -35.21 |
| Dy2 | -37.563 | -0.10 | -22.48 | -36.87 |
| Dy3 | -37.555 | -0.10 | -22.91 | -37.73 |
| Au1 | -98.319 | +1.40 | -15.67 | -15.43 |
| Au2 | -96.288 | -0.63 | -3.93 | +3.01 |
| Au3 | -96.484 | -0.44 | +1.41 | +14.73 |
| Au4 | -96.590 | -0.33 | +1.29 | +15.07 |
| F1 | -118.241 | -0.42 | +7.91 | +3.01 |
| F2 | -118.293 | -0.37 | +7.92 | +2.76 |
| F3 | -117.794 | -0.87 | +7.13 | +1.82 |
| F4 | -117.934 | -0.73 | +7.42 | +1.76 |
| F5 | -119.358 | +0.70 | +5.30 | +0.90 |
| F6 | -119.727 | +1.07 | +7.28 | +17.58 |
| F7 | -119.972 | +1.31 | +6.47 | +10.22 |
| F8 | -118.781 | +0.12 | +6.10 | +6.04 |
| F9 | -118.183 | -0.48 | +7.57 | +2.42 |

The Madelung potentials are Ewald sums over point charges at the other nuclei. A higher one binds electrons more tightly, but it leaves out the atom's own charge and the shapes of its neighbours, so it need not follow small shifts. Their energy, E = ½ Σ qV, is -6.21 eV per atom with the Bader charges and -9.41 with the nominal ones.

## Thermal expansion and heat capacity of polymorph S2

The phonons here are calculated in the learned interatomic potential that was used for the structure search.

A harmonic crystal doesn't expand. A real one does because its frequencies change with strain, so that straining it can lower the phonons' free energy at the cost of some elastic energy. Two routes are taken. The first expands to first order about the static structure, which gives every direction. The second finds the least of the free energy over several volumes, which also gives the bulk modulus against temperature, but it keeps the static shape of the cell at each volume. Neither includes the change of frequency that the phonons' own amplitudes bring.

### Polymorph S2

The structure (P2_1/m, 40 atoms) was taken from DFT and relaxed again in the learned potential, since phonons need a structure at rest in the forces that are used. Its volume went from 13.390 to 13.605 Å³ per atom, a change of 1.6%, and the furthest that an atom moved within the cell was 0.196 Å. The conventional cell is then a = 4.290, b = 6.703 and c = 19.025 Å, with α = 90.0°, β = 95.8° and γ = 90.0°.

The force constants come from moving each of the 40 atoms of the primitive cell by ±0.02 Å along three axes, in a supercell of 3240 atoms whose shortest repeat is 37.1 Å. On a mesh of 14×10×4 wave vectors, which avoids Γ, the frequencies reach 18.71 THz and average 7.32 THz. As interpolated, the lowest is imaginary, at 0.53i THz, and the 0.05% of the modes that are imaginary or under 0.1 THz are left out of every sum.

The softest interpolated modes were calculated again in supercells that hold their wave vectors, which are given in the conventional cell's reciprocal axes.

| q | Atoms in the supercell | Lowest mode as interpolated (THz) | Calculated directly (THz) |
| --- | --- | --- | --- |
| (1/2, 0, 1/2) | 80 | 0.58i | 0.62i |
| (1/2, 0, 0) | 80 | 0.58i | 0.62i |

The mesh's modes are spread as follows, per atom of the crystal. Each mode is divided among the elements by their shares of its kinetic energy.

| Frequency (THz) | All | F | Dy | Au |
| --- | --- | --- | --- | --- |
| 0.00 to 0.62 | 0.0130 | 0.0006 | 0.0012 | 0.0112 |
| 0.62 to 1.25 | 0.0998 | 0.0038 | 0.0061 | 0.0899 |
| 1.25 to 1.87 | 0.1192 | 0.0158 | 0.0160 | 0.0874 |
| 1.87 to 2.49 | 0.1856 | 0.0280 | 0.0382 | 0.1195 |
| 2.49 to 3.12 | 0.2024 | 0.0575 | 0.0596 | 0.0854 |
| 3.12 to 3.74 | 0.1665 | 0.0305 | 0.0776 | 0.0584 |
| 3.74 to 4.37 | 0.1596 | 0.0468 | 0.0661 | 0.0467 |
| 4.37 to 4.99 | 0.1604 | 0.0793 | 0.0544 | 0.0267 |
| 4.99 to 5.61 | 0.1606 | 0.0944 | 0.0358 | 0.0305 |
| 5.61 to 6.24 | 0.1213 | 0.0850 | 0.0266 | 0.0097 |
| 6.24 to 6.86 | 0.1357 | 0.1135 | 0.0203 | 0.0019 |
| 6.86 to 7.48 | 0.1551 | 0.1410 | 0.0097 | 0.0045 |
| 7.48 to 8.11 | 0.1913 | 0.1761 | 0.0098 | 0.0054 |
| 8.11 to 8.73 | 0.1257 | 0.1175 | 0.0060 | 0.0022 |
| 8.73 to 9.36 | 0.1190 | 0.1144 | 0.0037 | 0.0009 |
| 9.36 to 9.98 | 0.1417 | 0.1359 | 0.0047 | 0.0011 |
| 9.98 to 10.60 | 0.0829 | 0.0799 | 0.0029 | 0.0001 |
| 10.60 to 11.23 | 0.1011 | 0.0979 | 0.0030 | 0.0001 |
| 11.23 to 11.85 | 0.0812 | 0.0794 | 0.0018 | 0.0000 |
| 11.85 to 12.47 | 0.0470 | 0.0462 | 0.0008 | 0.0000 |
| 12.47 to 13.10 | 0.0529 | 0.0517 | 0.0012 | 0.0000 |
| 13.10 to 13.72 | 0.0436 | 0.0424 | 0.0012 | 0.0000 |
| 13.72 to 14.35 | 0.0450 | 0.0438 | 0.0011 | 0.0001 |
| 14.35 to 14.97 | 0.0446 | 0.0435 | 0.0010 | 0.0002 |
| 14.97 to 15.59 | 0.0418 | 0.0405 | 0.0009 | 0.0004 |
| 15.59 to 16.22 | 0.0457 | 0.0445 | 0.0001 | 0.0010 |
| 16.22 to 16.84 | 0.0257 | 0.0228 | 0.0000 | 0.0029 |
| 16.84 to 17.46 | 0.0300 | 0.0255 | 0.0001 | 0.0044 |
| 17.46 to 18.09 | 0.0393 | 0.0390 | 0.0001 | 0.0003 |
| 18.09 to 18.71 | 0.0607 | 0.0532 | 0.0001 | 0.0074 |

#### Heat capacity and entropy

With x = hν/kT, a mode adds k·x²eˣ/(eˣ − 1)² to the heat capacity, k[x/(eˣ − 1) − ln(1 − e⁻ˣ)] to the entropy, and hν/2 + kT ln(1 − e⁻ˣ) to the free energy. These are averaged over the mesh, and given per atom. The mean square frequency is 73.81 THz², which corresponds to a Debye temperature of (h/k)·√(5⟨ν²⟩/3) = 532 K.

| T (K) | Free energy (meV) | Energy (meV) | Entropy (k) | Cv (k) | Cv (J/(g K)) |
| --- | --- | --- | --- | --- | --- |
| 0 | 45.40 | 45.40 | 0.0000 | 0.0000 | 0.0000 |
| 30 | 45.26 | 45.69 | 0.1660 | 0.3268 | 0.0357 |
| 40 | 45.07 | 46.05 | 0.2843 | 0.5040 | 0.0551 |
| 50 | 44.77 | 46.56 | 0.4157 | 0.6793 | 0.0742 |
| 75 | 43.49 | 48.47 | 0.7702 | 1.0884 | 0.1189 |
| 100 | 41.44 | 51.20 | 1.1327 | 1.4381 | 0.1571 |
| 125 | 38.62 | 54.62 | 1.4854 | 1.7229 | 0.1882 |
| 150 | 35.06 | 58.59 | 1.8204 | 1.9499 | 0.2130 |
| 200 | 25.87 | 67.73 | 2.4290 | 2.2715 | 0.2481 |
| 250 | 14.24 | 77.99 | 2.9594 | 2.4751 | 0.2704 |
| 300 | 0.47 | 88.96 | 3.4232 | 2.6081 | 0.2849 |
| 350 | −15.18 | 100.41 | 3.8324 | 2.6981 | 0.2947 |
| 400 | −32.50 | 112.18 | 4.1971 | 2.7611 | 0.3016 |
| 450 | −51.30 | 124.18 | 4.5251 | 2.8067 | 0.3066 |
| 500 | −71.45 | 136.34 | 4.8226 | 2.8406 | 0.3103 |
| 600 | −115.32 | 161.04 | 5.3449 | 2.8865 | 0.3153 |
| 700 | −163.35 | 186.04 | 5.7922 | 2.9151 | 0.3184 |
| 800 | −214.98 | 211.25 | 6.1828 | 2.9341 | 0.3205 |
| 900 | −269.78 | 236.60 | 6.5292 | 2.9473 | 0.3219 |
| 1000 | −327.41 | 262.04 | 6.8402 | 2.9569 | 0.3230 |

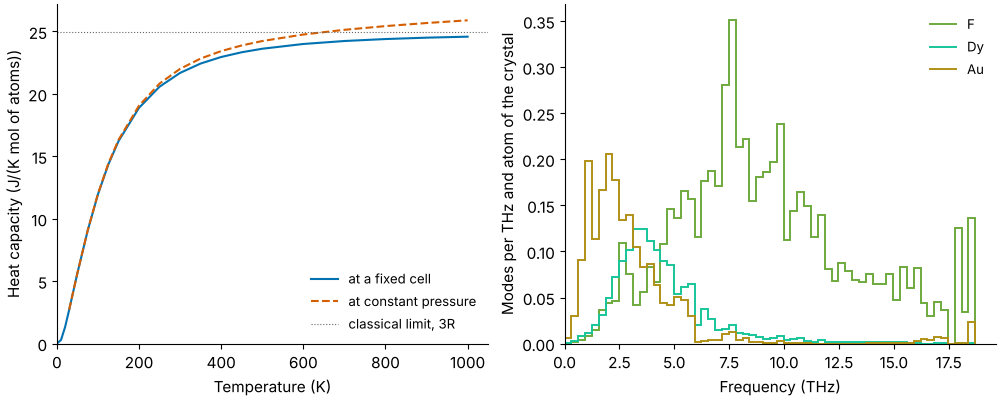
The lattice's heat capacity in S2 (left), and the density of the phonons from which it comes, divided among the elements by their shares of each mode's kinetic energy (right).

#### Stiffness

The cell was strained by ±0.6% in each of the six Voigt directions, with shears as engineering strains, and its atoms were relaxed each time. x, y and z are the Cartesian axes in which the conventional cell's unit vectors are a = (1.000, 0.000, −0.007), b = (0.000, 1.000, 0.000), c = (−0.095, 0.000, 0.995). Stresses are in GPa, and positive in tension.

| Strain | xx | yy | zz | yz | xz | xy | Energy (meV/atom) | Largest shift (Å) |
| --- | --- | --- | --- | --- | --- | --- | --- | --- |
| +xx | 0.857 | 0.322 | 0.357 | 0.000 | −0.006 | 0.000 | 0.222 | 0.015 |
| −xx | −0.898 | −0.346 | −0.373 | 0.000 | 0.007 | 0.000 | 0.229 | 0.014 |
| +yy | 0.323 | 1.029 | 0.349 | 0.000 | −0.028 | 0.000 | 0.264 | 0.013 |
| −yy | −0.345 | −1.077 | −0.371 | 0.000 | 0.029 | 0.000 | 0.272 | 0.013 |
| +zz | 0.357 | 0.352 | 0.765 | 0.000 | −0.002 | 0.000 | 0.196 | 0.015 |
| −zz | −0.374 | −0.368 | −0.802 | 0.000 | 0.002 | 0.000 | 0.205 | 0.015 |
| +yz | −0.001 | −0.003 | −0.002 | 0.169 | −0.001 | 0.006 | 0.043 | 0.020 |
| −yz | −0.001 | −0.003 | −0.002 | −0.169 | −0.001 | −0.006 | 0.043 | 0.020 |
| +xz | −0.008 | −0.032 | −0.006 | 0.000 | 0.151 | 0.000 | 0.041 | 0.034 |
| −xz | 0.005 | 0.025 | −0.001 | 0.000 | −0.152 | 0.000 | 0.041 | 0.034 |
| +xy | −0.003 | −0.002 | −0.001 | 0.006 | 0.000 | 0.293 | 0.077 | 0.009 |
| −xy | −0.003 | −0.002 | −0.001 | −0.006 | 0.000 | −0.293 | 0.077 | 0.009 |

Each column of the stiffness is the difference between two such stresses over 0.012. So C₁₁ = (0.857 − (−0.898))/0.012 = 146.3 GPa. Making the matrix symmetric and giving it the relaxed structure's symmetry changes no entry by more than 0.1 GPa.

| C (GPa) | xx | yy | zz | yz | xz | xy |
| --- | --- | --- | --- | --- | --- | --- |
| xx | 146.3 | 55.7 | 60.9 | 0.0 | −1.1 | 0.0 |
| yy | 55.7 | 175.5 | 60.0 | 0.0 | −4.7 | 0.0 |
| zz | 60.9 | 60.0 | 130.6 | 0.0 | −0.4 | 0.0 |
| yz | 0.0 | 0.0 | 0.0 | 28.2 | 0.0 | 1.0 |
| xz | −1.1 | −4.7 | −0.4 | 0.0 | 25.2 | 0.0 |
| xy | 0.0 | 0.0 | 0.0 | 1.0 | 0.0 | 48.8 |

Its least eigenvalue is 25.0 GPa, so it resists every strain. Its inverse is the compliance S, and one over the sum of S's upper left nine entries is the static bulk modulus under even pressure, 88.4 GPa.

#### Grüneisen parameters

The force constants were calculated again in each of the twelve strained cells. A mode with eigenvector e and angular frequency ω then has γᵢ = −⟨e|∂D/∂εᵢ|e⟩/(2ω²) = −∂ln ω/∂εᵢ, where D is the dynamical matrix, and its volume parameter is the mean of γ along x, y and z. The optical modes at Γ are these. Each tensor is given the relaxed structure's symmetry, since a supercell can have less. Modes within 0.005 THz share their mean. No separate long-range electric term is added to the phonons, so the splitting of longitudinal from transverse optical modes is missing at Γ and rough near it.

| Mode | THz | Mostly | γ xx | γ yy | γ zz | γ volume |
| --- | --- | --- | --- | --- | --- | --- |
| 4 | 0.65 | Au 69% | 0.84 | 4.60 | 4.00 | 3.15 |
| 5 | 0.67 | Au 63% | 0.75 | 2.94 | 0.87 | 1.52 |
| 6 | 1.08 | Au 43% | 2.33 | 0.69 | 1.64 | 1.55 |
| 7 | 1.17 | Au 99% | −3.49 | −1.12 | −3.22 | −2.61 |
| 8 | 1.28 | Au 39% | 0.30 | 1.93 | 1.72 | 1.32 |
| 9 | 1.61 | Au 68% | 1.65 | 1.53 | 4.45 | 2.54 |
| 10 | 1.67 | Au 93% | 1.08 | 1.26 | 2.86 | 1.73 |
| 11 | 1.84 | Au 89% | 0.60 | 0.58 | 2.14 | 1.11 |
| 12 | 1.87 | Au 98% | 3.08 | 2.45 | 1.06 | 2.20 |
| 13 | 1.92 | Au 49% | 2.73 | 0.48 | 1.28 | 1.50 |
| 14 | 1.96 | Au 99% | 6.95 | 5.99 | 1.37 | 4.77 |
| 15 | 2.08 | Au 47% | 0.48 | 1.54 | 1.65 | 1.23 |
| 16 | 2.08 | Au 52% | 0.48 | 1.54 | 1.65 | 1.23 |
| 17 | 2.28 | Dy 61% | 1.13 | 0.85 | 1.09 | 1.03 |
| 18 | 2.31 | Au 93% | 1.06 | 1.97 | 2.69 | 1.91 |
| 19 | 2.46 | Dy 68% | 2.23 | −0.21 | 1.72 | 1.24 |
| 20 | 2.54 | Au 99% | 2.90 | 0.79 | −0.11 | 1.19 |
| 21 | 2.56 | Au 90% | 2.74 | 1.58 | 2.00 | 2.11 |
| 22 | 2.63 | Dy 57% | 2.29 | 0.58 | 0.94 | 1.27 |
| 23 | 2.76 | Dy 36% | −0.29 | 3.24 | 1.38 | 1.44 |
| 24 | 2.84 | F 75% | 1.08 | 0.97 | −0.74 | 0.44 |
| 25 | 2.85 | Au 60% | 3.07 | 0.66 | 1.23 | 1.65 |
| 26 | 2.86 | F 85% | 0.52 | 0.57 | −0.95 | 0.05 |
| 27 | 3.00 | Au 70% | 1.87 | 0.89 | 2.28 | 1.68 |
| 28 | 3.10 | Au 89% | 4.35 | 2.98 | 0.56 | 2.63 |
| 29 | 3.32 | Dy 90% | 0.94 | 0.19 | 1.41 | 0.85 |
| 30 | 3.36 | Dy 92% | 0.02 | 0.90 | 1.07 | 0.66 |
| 31 | 3.43 | Dy 62% | 0.33 | 1.23 | 1.52 | 1.03 |
| 32 | 3.46 | Dy 56% | −0.37 | 1.63 | 0.80 | 0.69 |
| 33 | 3.91 | F 76% | −0.29 | −0.22 | 0.32 | −0.06 |
| 34 | 3.99 | F 67% | 0.28 | 0.34 | 0.22 | 0.28 |
| 35 | 4.00 | Au 63% | 2.37 | 1.25 | 0.92 | 1.51 |
| 36 | 4.09 | Dy 42% | 1.45 | 0.93 | 1.61 | 1.33 |
| 37 | 4.18 | Au 77% | 1.83 | 1.46 | 2.46 | 1.92 |
| 38 | 4.21 | Dy 57% | 0.46 | 0.67 | 1.69 | 0.94 |
| 39 | 4.47 | F 64% | 1.05 | 0.72 | 0.70 | 0.82 |
| 40 | 4.54 | Au 99% | 1.91 | 1.73 | 3.05 | 2.23 |
| 41 | 4.84 | F 63% | 0.27 | 1.23 | 0.35 | 0.62 |
| 42 | 4.86 | Au 41% | 2.68 | 1.51 | 2.49 | 2.23 |
| 43 | 4.91 | Au 62% | 2.53 | 1.62 | 1.21 | 1.79 |
| 44 | 4.95 | F 91% | 0.12 | 0.73 | 0.39 | 0.41 |
| 45 | 5.02 | Dy 62% | 1.01 | 0.02 | 1.84 | 0.96 |
| 46 | 5.11 | F 57% | 0.62 | 0.23 | 0.75 | 0.53 |
| 47 | 5.33 | Au 79% | 1.47 | 1.64 | 3.26 | 2.12 |
| 48 | 5.42 | F 81% | 3.05 | 1.06 | 4.95 | 3.02 |
| 49 | 5.56 | F 77% | 2.33 | 1.24 | 3.61 | 2.39 |
| 50 | 5.64 | F 84% | 0.19 | 1.17 | −0.52 | 0.28 |
| 51 | 5.72 | F 80% | 0.07 | 1.40 | −0.51 | 0.32 |
| 52 | 5.73 | Dy 66% | 0.68 | 0.27 | 2.05 | 1.00 |
| 53 | 5.90 | F 94% | −0.13 | 1.24 | 1.08 | 0.73 |
| 54 | 5.92 | F 96% | −0.32 | 1.23 | 0.96 | 0.62 |
| 55 | 6.17 | F 90% | −0.11 | 0.12 | 0.78 | 0.26 |
| 56 | 6.32 | F 74% | −0.01 | 1.16 | 0.61 | 0.59 |
| 57 | 6.41 | F 75% | 2.45 | 1.41 | 1.21 | 1.69 |
| 58 | 6.44 | F 67% | −0.23 | 1.43 | 0.44 | 0.55 |
| 59 | 6.60 | F 89% | 2.64 | 0.94 | 1.26 | 1.61 |
| 60 | 6.62 | F 89% | 0.06 | 1.29 | 0.50 | 0.62 |
| 61 | 6.64 | F 89% | 2.71 | 0.90 | 1.24 | 1.62 |
| 62 | 6.73 | F 95% | 2.08 | 1.74 | 1.92 | 1.91 |
| 63 | 6.81 | F 88% | 0.23 | 1.09 | 1.22 | 0.85 |
| 64 | 7.04 | F 91% | 1.79 | 0.46 | 1.46 | 1.24 |
| 65 | 7.12 | F 92% | 3.11 | 0.46 | 1.66 | 1.74 |
| 66 | 7.24 | F 96% | 0.32 | 1.54 | 0.34 | 0.74 |
| 67 | 7.44 | F 88% | 2.03 | 0.76 | 3.16 | 1.98 |
| 68 | 7.47 | F 96% | 3.20 | 0.76 | 1.65 | 1.87 |
| 69 | 7.57 | F 92% | 0.00 | 0.88 | 0.02 | 0.30 |
| 70 | 7.57 | F 94% | 0.00 | 0.88 | 0.02 | 0.30 |
| 71 | 7.62 | F 92% | 0.29 | 1.76 | 0.59 | 0.88 |
| 72 | 7.63 | F 87% | 1.36 | 1.08 | 1.68 | 1.37 |
| 73 | 7.74 | F 89% | 1.92 | 1.67 | 2.69 | 2.09 |
| 74 | 7.79 | F 92% | 1.98 | 1.70 | 2.57 | 2.08 |
| 75 | 8.17 | F 92% | 0.58 | 1.75 | 0.64 | 0.99 |
| 76 | 8.54 | F 83% | 0.41 | 2.09 | 0.55 | 1.02 |
| 77 | 8.59 | F 97% | 2.43 | 0.80 | 2.19 | 1.81 |
| 78 | 8.77 | F 90% | 0.81 | 1.05 | 0.52 | 0.79 |
| 79 | 8.78 | F 90% | 0.81 | 1.10 | 0.58 | 0.83 |
| 80 | 8.79 | F 98% | 2.82 | 0.69 | 1.44 | 1.65 |
| 81 | 8.99 | F 97% | 2.43 | 0.23 | 1.84 | 1.50 |
| 82 | 9.19 | F 98% | 1.59 | 1.16 | 1.48 | 1.41 |
| 83 | 9.30 | F 95% | 2.98 | 1.89 | 1.01 | 1.96 |
| 84 | 9.35 | F 98% | 3.25 | 1.64 | 1.13 | 2.01 |
| 85 | 9.39 | F 99% | 0.81 | 1.55 | 0.89 | 1.09 |
| 86 | 9.46 | F 94% | 0.71 | 0.42 | 0.74 | 0.62 |
| 87 | 9.55 | F 91% | 1.35 | 1.27 | 1.70 | 1.44 |
| 88 | 9.87 | F 95% | 0.92 | 1.53 | 0.77 | 1.07 |
| 89 | 9.88 | F 94% | 0.92 | 1.53 | 0.77 | 1.07 |
| 90 | 9.89 | F 96% | 1.09 | 1.00 | 1.10 | 1.06 |
| 91 | 9.93 | F 97% | 0.85 | 1.36 | 1.12 | 1.11 |
| 92 | 10.29 | F 99% | 1.14 | 1.54 | 0.93 | 1.20 |
| 93 | 10.39 | F 97% | 1.92 | 0.98 | 1.46 | 1.45 |
| 94 | 10.42 | F 98% | 1.19 | 1.95 | 0.99 | 1.38 |
| 95 | 10.97 | F 96% | 1.34 | 0.84 | 1.19 | 1.12 |
| 96 | 10.98 | F 95% | 0.47 | 1.15 | 0.85 | 0.82 |
| 97 | 11.05 | F 98% | 0.80 | 0.55 | 1.11 | 0.82 |
| 98 | 11.24 | F 97% | 0.91 | 1.08 | 0.55 | 0.85 |
| 99 | 11.31 | F 99% | 1.97 | 0.44 | 0.77 | 1.06 |
| 100 | 11.42 | F 98% | 0.60 | 1.89 | 1.13 | 1.21 |
| 101 | 11.55 | F 99% | 0.61 | 1.54 | 1.10 | 1.08 |
| 102 | 11.67 | F 92% | 1.22 | 0.39 | 1.38 | 1.00 |
| 103 | 11.83 | F 96% | 1.43 | 0.76 | 1.13 | 1.11 |
| 104 | 12.11 | F 100% | 1.78 | 1.21 | 0.83 | 1.27 |
| 105 | 12.99 | F 97% | 0.86 | 1.78 | 1.06 | 1.23 |
| 106 | 12.99 | F 97% | 0.86 | 1.78 | 1.06 | 1.23 |
| 107 | 13.05 | F 98% | 1.35 | 2.54 | 0.82 | 1.57 |
| 108 | 13.11 | F 98% | 1.25 | 2.50 | 0.74 | 1.50 |
| 109 | 13.93 | F 99% | 0.36 | 2.22 | 0.49 | 1.02 |
| 110 | 14.90 | F 100% | 0.55 | 2.27 | 0.48 | 1.10 |
| 111 | 15.59 | F 99% | 0.46 | 1.71 | 0.53 | 0.90 |
| 112 | 15.63 | F 98% | 0.44 | 1.68 | 0.49 | 0.87 |
| 113 | 16.37 | F 82% | −0.12 | 0.93 | −0.11 | 0.23 |
| 114 | 16.37 | F 82% | −0.12 | 0.93 | −0.11 | 0.23 |
| 115 | 16.43 | F 99% | −0.17 | 1.46 | −0.10 | 0.40 |
| 116 | 16.44 | F 100% | −0.16 | 1.41 | −0.16 | 0.37 |
| 117 | 17.87 | F 99% | −0.04 | −0.06 | 0.18 | 0.03 |
| 118 | 17.90 | F 100% | −0.07 | −0.09 | 0.17 | 0.00 |
| 119 | 18.53 | F 85% | 0.19 | 0.02 | 0.36 | 0.19 |
| 120 | 18.66 | F 85% | 0.15 | 0.01 | 0.40 | 0.19 |

Over the whole mesh, with the branches numbered by frequency at each wave vector:

| Branch | Range (THz) | Mean γ | Its standard deviation | Heat capacity at 300 K (k) | Mostly |
| --- | --- | --- | --- | --- | --- |
| 1 | 0.53i to 0.94 | 7.66 | 15.27 | 0.942 | Au 95% |
| 2 | 0.27 to 1.00 | 0.75 | 1.32 | 0.998 | Au 92% |
| 3 | 0.48 to 1.20 | 0.04 | 1.57 | 0.998 | Au 89% |
| 4 | 0.63 to 1.27 | −0.04 | 1.51 | 0.997 | Au 88% |
| 5 | 0.74 to 1.63 | 0.93 | 0.92 | 0.997 | Au 82% |
| 6 | 1.09 to 1.82 | 1.44 | 0.93 | 0.995 | Au 82% |
| 7 | 1.17 to 1.86 | 1.85 | 0.99 | 0.995 | Au 74% |
| 8 | 1.21 to 1.89 | 2.06 | 0.55 | 0.994 | Au 65% |
| 9 | 1.38 to 2.00 | 1.86 | 0.72 | 0.993 | Au 71% |
| 10 | 1.54 to 2.03 | 1.88 | 0.80 | 0.993 | Au 69% |
| 11 | 1.64 to 2.16 | 1.84 | 0.62 | 0.992 | Au 71% |
| 12 | 1.80 to 2.25 | 1.83 | 0.64 | 0.991 | Au 69% |
| 13 | 1.87 to 2.48 | 1.69 | 0.60 | 0.990 | Au 60% |
| 14 | 1.96 to 2.51 | 1.52 | 0.58 | 0.989 | Au 59% |
| 15 | 2.04 to 2.62 | 1.72 | 0.58 | 0.989 | Au 67% |
| 16 | 2.14 to 2.68 | 1.61 | 0.34 | 0.988 | Au 64% |
| 17 | 2.24 to 2.78 | 1.58 | 0.44 | 0.987 | Au 51% |
| 18 | 2.29 to 2.82 | 1.38 | 0.51 | 0.986 | Au 40% |
| 19 | 2.42 to 3.02 | 1.21 | 0.48 | 0.985 | F 37% |
| 20 | 2.45 to 3.04 | 1.32 | 0.48 | 0.985 | Au 40% |
| 21 | 2.56 to 3.09 | 1.34 | 0.25 | 0.984 | Au 53% |
| 22 | 2.62 to 3.13 | 1.35 | 0.27 | 0.983 | Au 37% |
| 23 | 2.69 to 3.23 | 1.49 | 0.27 | 0.982 | Au 46% |
| 24 | 2.74 to 3.26 | 1.40 | 0.40 | 0.981 | Au 41% |
| 25 | 2.80 to 3.35 | 1.54 | 0.39 | 0.980 | Au 48% |
| 26 | 2.84 to 3.48 | 1.70 | 0.43 | 0.979 | Au 44% |
| 27 | 2.92 to 3.54 | 1.66 | 0.59 | 0.977 | Au 45% |
| 28 | 2.96 to 3.58 | 1.69 | 0.74 | 0.976 | Dy 42% |
| 29 | 3.17 to 3.68 | 1.41 | 0.53 | 0.975 | Dy 55% |
| 30 | 3.22 to 3.73 | 1.43 | 0.59 | 0.974 | Dy 53% |
| 31 | 3.28 to 3.79 | 1.37 | 0.48 | 0.973 | Dy 52% |
| 32 | 3.39 to 3.85 | 1.60 | 0.61 | 0.971 | Dy 47% |
| 33 | 3.71 to 3.95 | 1.67 | 0.75 | 0.969 | Au 39% |
| 34 | 3.75 to 4.01 | 1.41 | 0.71 | 0.968 | Dy 39% |
| 35 | 3.85 to 4.16 | 1.29 | 0.47 | 0.966 | Dy 45% |
| 36 | 3.93 to 4.26 | 1.37 | 0.47 | 0.965 | Dy 42% |
| 37 | 4.09 to 4.34 | 1.31 | 0.39 | 0.963 | Dy 50% |
| 38 | 4.21 to 4.48 | 1.36 | 0.48 | 0.961 | Dy 40% |
| 39 | 4.27 to 4.55 | 1.26 | 0.54 | 0.959 | F 38% |
| 40 | 4.38 to 4.66 | 1.24 | 0.52 | 0.958 | F 47% |
| 41 | 4.49 to 4.80 | 0.91 | 0.34 | 0.956 | F 50% |
| 42 | 4.61 to 4.89 | 1.11 | 0.56 | 0.954 | F 54% |
| 43 | 4.72 to 4.94 | 0.97 | 0.47 | 0.951 | F 54% |
| 44 | 4.81 to 5.00 | 0.83 | 0.44 | 0.950 | F 57% |
| 45 | 4.88 to 5.16 | 1.00 | 0.57 | 0.948 | F 52% |
| 46 | 4.99 to 5.23 | 1.07 | 0.56 | 0.946 | F 51% |
| 47 | 5.15 to 5.37 | 1.06 | 0.80 | 0.943 | F 60% |
| 48 | 5.20 to 5.43 | 1.18 | 0.97 | 0.942 | F 65% |
| 49 | 5.28 to 5.56 | 1.11 | 0.64 | 0.940 | F 55% |
| 50 | 5.42 to 5.65 | 1.03 | 0.50 | 0.937 | F 58% |
| 51 | 5.50 to 5.71 | 0.83 | 0.42 | 0.936 | F 62% |
| 52 | 5.56 to 5.79 | 1.00 | 0.44 | 0.934 | F 55% |
| 53 | 5.71 to 5.89 | 0.80 | 0.30 | 0.931 | F 69% |
| 54 | 5.85 to 5.96 | 0.81 | 0.19 | 0.929 | F 69% |
| 55 | 5.98 to 6.27 | 0.66 | 0.17 | 0.924 | F 84% |
| 56 | 6.08 to 6.34 | 0.70 | 0.15 | 0.921 | F 81% |
| 57 | 6.17 to 6.46 | 1.00 | 0.38 | 0.918 | F 81% |
| 58 | 6.20 to 6.60 | 1.24 | 0.38 | 0.916 | F 84% |
| 59 | 6.48 to 6.72 | 1.38 | 0.33 | 0.912 | F 83% |
| 60 | 6.57 to 6.79 | 1.32 | 0.34 | 0.910 | F 86% |
| 61 | 6.65 to 6.99 | 1.12 | 0.34 | 0.907 | F 87% |
| 62 | 6.74 to 7.06 | 1.22 | 0.27 | 0.904 | F 89% |
| 63 | 6.83 to 7.22 | 1.24 | 0.19 | 0.900 | F 92% |
| 64 | 7.03 to 7.32 | 1.23 | 0.18 | 0.897 | F 91% |
| 65 | 7.11 to 7.43 | 0.97 | 0.27 | 0.894 | F 91% |
| 66 | 7.21 to 7.45 | 0.90 | 0.27 | 0.892 | F 91% |
| 67 | 7.27 to 7.52 | 1.13 | 0.33 | 0.890 | F 92% |
| 68 | 7.38 to 7.58 | 1.12 | 0.32 | 0.888 | F 91% |
| 69 | 7.44 to 7.62 | 0.99 | 0.38 | 0.886 | F 92% |
| 70 | 7.53 to 7.69 | 0.87 | 0.37 | 0.885 | F 91% |
| 71 | 7.54 to 7.79 | 1.11 | 0.25 | 0.883 | F 90% |
| 72 | 7.64 to 7.90 | 1.35 | 0.30 | 0.881 | F 92% |
| 73 | 7.71 to 8.03 | 1.53 | 0.28 | 0.878 | F 94% |
| 74 | 7.73 to 8.09 | 1.39 | 0.32 | 0.876 | F 94% |
| 75 | 7.82 to 8.17 | 1.32 | 0.36 | 0.872 | F 93% |
| 76 | 7.86 to 8.56 | 1.40 | 0.37 | 0.868 | F 93% |
| 77 | 8.13 to 8.62 | 1.34 | 0.30 | 0.864 | F 94% |
| 78 | 8.20 to 8.73 | 1.16 | 0.34 | 0.862 | F 93% |
| 79 | 8.25 to 8.75 | 1.19 | 0.34 | 0.860 | F 93% |
| 80 | 8.38 to 8.82 | 1.29 | 0.24 | 0.856 | F 95% |
| 81 | 8.50 to 9.02 | 1.46 | 0.18 | 0.849 | F 95% |
| 82 | 8.76 to 9.18 | 1.66 | 0.13 | 0.846 | F 95% |
| 83 | 8.80 to 9.23 | 1.86 | 0.23 | 0.843 | F 96% |
| 84 | 9.09 to 9.36 | 1.74 | 0.27 | 0.838 | F 97% |
| 85 | 9.23 to 9.43 | 1.63 | 0.24 | 0.834 | F 97% |
| 86 | 9.32 to 9.62 | 1.29 | 0.34 | 0.829 | F 97% |
| 87 | 9.39 to 9.75 | 1.29 | 0.18 | 0.825 | F 96% |
| 88 | 9.43 to 9.85 | 1.34 | 0.23 | 0.821 | F 96% |
| 89 | 9.73 to 9.93 | 1.13 | 0.20 | 0.817 | F 95% |
| 90 | 9.77 to 10.04 | 1.21 | 0.23 | 0.816 | F 95% |
| 91 | 9.87 to 10.23 | 1.19 | 0.19 | 0.811 | F 97% |
| 92 | 10.05 to 10.34 | 1.05 | 0.17 | 0.805 | F 96% |
| 93 | 10.34 to 10.54 | 1.08 | 0.12 | 0.796 | F 97% |
| 94 | 10.43 to 10.73 | 1.14 | 0.16 | 0.792 | F 96% |
| 95 | 10.58 to 10.93 | 0.98 | 0.12 | 0.785 | F 96% |
| 96 | 10.65 to 10.99 | 0.99 | 0.07 | 0.783 | F 96% |
| 97 | 10.94 to 11.20 | 0.95 | 0.07 | 0.775 | F 98% |
| 98 | 11.07 to 11.32 | 0.99 | 0.06 | 0.771 | F 98% |
| 99 | 11.32 to 11.53 | 1.02 | 0.11 | 0.762 | F 98% |
| 100 | 11.41 to 11.70 | 1.10 | 0.09 | 0.756 | F 97% |
| 101 | 11.54 to 12.43 | 1.18 | 0.08 | 0.747 | F 99% |
| 102 | 11.59 to 12.50 | 1.16 | 0.08 | 0.743 | F 99% |
| 103 | 11.84 to 12.75 | 1.13 | 0.06 | 0.731 | F 98% |
| 104 | 12.14 to 12.79 | 1.23 | 0.10 | 0.720 | F 98% |
| 105 | 12.80 to 13.40 | 1.37 | 0.09 | 0.703 | F 98% |
| 106 | 12.92 to 13.58 | 1.22 | 0.09 | 0.696 | F 97% |
| 107 | 13.08 to 14.06 | 1.20 | 0.14 | 0.680 | F 97% |
| 108 | 13.15 to 14.35 | 1.22 | 0.10 | 0.670 | F 97% |
| 109 | 13.84 to 14.80 | 1.14 | 0.05 | 0.658 | F 97% |
| 110 | 14.38 to 14.90 | 1.15 | 0.04 | 0.643 | F 98% |
| 111 | 14.76 to 15.59 | 1.03 | 0.06 | 0.623 | F 97% |
| 112 | 14.82 to 15.62 | 1.02 | 0.06 | 0.621 | F 97% |
| 113 | 15.73 to 16.29 | 0.14 | 0.07 | 0.596 | F 97% |
| 114 | 15.74 to 16.29 | 0.14 | 0.07 | 0.595 | F 97% |
| 115 | 16.42 to 17.38 | 0.32 | 0.02 | 0.562 | F 86% |
| 116 | 16.43 to 17.39 | 0.33 | 0.02 | 0.562 | F 86% |
| 117 | 17.86 to 18.13 | 0.05 | 0.02 | 0.523 | F 99% |
| 118 | 17.90 to 18.14 | 0.05 | 0.03 | 0.523 | F 99% |
| 119 | 18.50 to 18.62 | 0.19 | 0.01 | 0.503 | F 85% |
| 120 | 18.51 to 18.71 | 0.19 | 0.01 | 0.501 | F 85% |

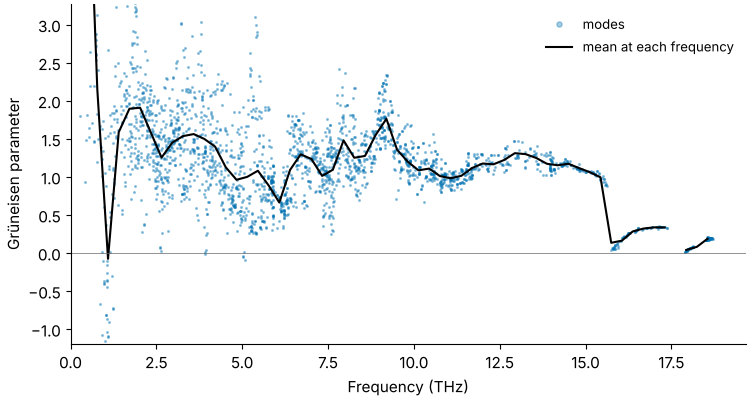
The volume Grüneisen parameters of 2,500 modes of S2 picked at random from the mesh, of which 28 lie outside the plot. A positive one softens as the crystal swells. Modes with a negative one hold 1.7% of the heat capacity at 300 K.

#### Expansion to first order

Warming at a fixed cell builds up a thermal pressure, positive in compression, whose slope with temperature is Σ c·γᵢ/V over the modes, where c is a mode's heat capacity. Letting the cell yield turns that into α = S·Σ c·γ/V. At 300 K, Cv = 2.6081 k per atom and V = 13.605 Å³ per atom, so Cv/V = 2.6467 MPa/K.

| Direction | γ, weighted by heat capacity | Thermal pressure's slope (MPa/K) | α (10⁻⁶/K) |
| --- | --- | --- | --- |
| xx | 1.168 | 3.091 | 10.24 |
| yy | 1.417 | 3.751 | 13.81 |
| zz | 1.227 | 3.249 | 13.80 |
| yz | 0.000 | 0.000 | 0.00 |
| xz | 0.110 | 0.292 | 14.80 |
| xy | 0.000 | 0.000 | 0.00 |

The first three add up to a volume coefficient of 37.8×10⁻⁶/K, and the shears are engineering strains. The tensor's principal values are 4.4, 13.8, 19.6×10⁻⁶/K. Zero-point motion alone swells the static cell by 0.63% in volume. The heat capacity at constant pressure adds T·V·α·C·α, which is 0.0392 k per atom at 300 K.

| T (K) | γ = αBV/Cv | α along a (10⁻⁶/K) | along b | along c | α volume | Volume over the static one (%) | Cp (J/(K mol of atoms)) |
| --- | --- | --- | --- | --- | --- | --- | --- |
| 30 | 1.719 | −0.62 | 5.17 | 0.96 | 6.45 | 0.633 | 2.719 |
| 40 | 1.618 | 0.54 | 5.92 | 1.82 | 9.36 | 0.641 | 4.195 |
| 50 | 1.552 | 1.58 | 6.53 | 2.79 | 12.10 | 0.652 | 5.656 |
| 75 | 1.451 | 3.66 | 7.83 | 5.27 | 18.12 | 0.690 | 9.071 |
| 100 | 1.396 | 5.30 | 8.98 | 7.33 | 23.04 | 0.742 | 11.999 |
| 125 | 1.361 | 6.60 | 10.01 | 8.84 | 26.92 | 0.804 | 14.396 |
| 150 | 1.336 | 7.60 | 10.90 | 9.92 | 29.90 | 0.876 | 16.316 |
| 200 | 1.301 | 8.91 | 12.27 | 11.23 | 33.92 | 1.036 | 19.062 |
| 250 | 1.279 | 9.67 | 13.19 | 11.95 | 36.33 | 1.212 | 20.830 |
| 300 | 1.265 | 10.14 | 13.81 | 12.37 | 37.85 | 1.398 | 22.011 |
| 350 | 1.255 | 10.44 | 14.24 | 12.63 | 38.85 | 1.590 | 22.833 |
| 400 | 1.248 | 10.64 | 14.54 | 12.81 | 39.53 | 1.786 | 23.431 |
| 450 | 1.242 | 10.78 | 14.76 | 12.93 | 40.02 | 1.985 | 23.882 |
| 500 | 1.239 | 10.88 | 14.92 | 13.02 | 40.38 | 2.186 | 24.235 |
| 600 | 1.234 | 11.02 | 15.14 | 13.14 | 40.86 | 2.592 | 24.758 |
| 700 | 1.230 | 11.11 | 15.28 | 13.22 | 41.16 | 3.003 | 25.135 |
| 800 | 1.228 | 11.16 | 15.37 | 13.26 | 41.36 | 3.415 | 25.431 |
| 900 | 1.227 | 11.20 | 15.43 | 13.30 | 41.50 | 3.830 | 25.678 |
| 1000 | 1.226 | 11.23 | 15.48 | 13.32 | 41.59 | 4.245 | 25.894 |

Under 30 K the mesh is too coarse for the few modes that count.

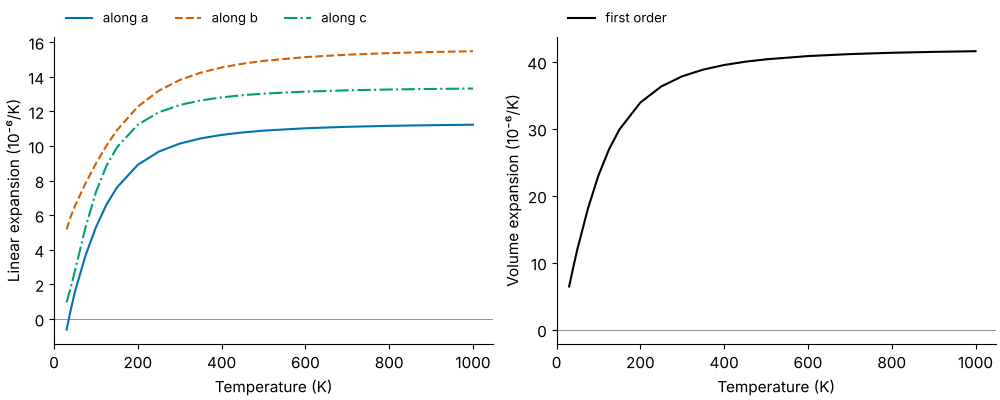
The coefficients of thermal expansion of S2, along the conventional cell's axes to first order (left) and of its volume (right).

#### The quasi-harmonic approximation over volume

At each of these volumes the cell's shape and the atoms were relaxed in the static potential, and the phonons were calculated again. Energies are in meV per atom, the static one being measured from the static minimum.

| Change (%) | Volume (Å³/atom) | Static energy | Static pressure (GPa) | Lowest mode (THz) | Mean (THz) | Phonons' free energy at 0 K | 300 K | 600 K | 900 K | In the fit |
| --- | --- | --- | --- | --- | --- | --- | --- | --- | --- | --- |
| −3.5 | 13.129 | 4.98 | 3.491 | 0.73i | 7.594 | 47.11 | 4.10 | −108.56 | −259.75 | no |
| −2.0 | 13.333 | 1.57 | 1.893 | 0.57i | 7.471 | 46.35 | 2.45 | −111.67 | −264.41 | no |
| −1.0 | 13.469 | 0.38 | 0.916 | 0.50i | 7.394 | 45.87 | 1.49 | −113.42 | −266.98 | no |
| 0.0 | 13.605 | 0.00 | 0.000 | 0.53i | 7.318 | 45.40 | 0.47 | −115.31 | −269.78 | no |
| 1.0 | 13.741 | 0.37 | −0.853 | 0.59i | 7.242 | 44.93 | −0.54 | −117.15 | −272.47 | no |
| 2.0 | 13.877 | 1.43 | −1.648 | 0.63i | 7.168 | 44.47 | −1.46 | −118.80 | −274.86 | no |
| 3.5 | 14.081 | 4.24 | −2.733 | 0.59i | 7.062 | 43.81 | −3.07 | −121.83 | −279.36 | no |
| 5.0 | 14.285 | 8.35 | −3.700 | 0.75i | 6.958 | 43.17 | −4.74 | −124.94 | −283.93 | no |
| 7.0 | 14.557 | 15.60 | −4.814 | 0.20i | 6.834 | 42.39 | −6.89 | −129.16 | −290.32 | no |
| 9.5 | 14.898 | 27.03 | −5.842 | 0.82i | 6.685 | 41.49 | −8.90 | −132.25 | −294.25 | no |

Modes that are imaginary or under 0.1 THz are left out of the sums, and take their entropy with them. So the fit uses the longest run of volumes round the static one in which a real lowest mode keeps a third of its frequency, the share that is left out changes by under 0.05%, the cell relaxed, and the results lie on smooth curves.

Fewer than five volumes remain, or the least free energy lies outside them even at 0 K, so this route gives no value.

#### Error bars

The first-order calculation was repeated with a supercell of 1320 atoms, a mesh of 10×6×2 and strains of ±1.0%. Its lowest mode is 0.47i THz. At 300 K the two runs give the following.

| Run | α along a (10⁻⁶/K) | along b | along c | α volume | γ = αBV/Cv | Static B (GPa) | Cp (J/(K mol of atoms)) | Entropy (J/(K mol of atoms)) |
| --- | --- | --- | --- | --- | --- | --- | --- | --- |
| Main | 10.14 | 13.81 | 12.37 | 37.85 | 1.26 | 88.43 | 22.01 | 28.46 |
| Repeated | 10.28 | 11.35 | 13.68 | 36.40 | 1.22 | 88.41 | 21.98 | 28.45 |

| Value | Source | Arithmetic | Change |
| --- | --- | --- | --- |
| Volume expansion, first order (10⁻⁶/K) | supercell, mesh and strain | 36.40 − 37.85 | −1.45 |
| Grüneisen parameter, αBV/Cv | supercell, mesh and strain | 1.22 − 1.26 | −0.04 |
| Cp (J/(K mol of atoms)) | supercell, mesh and strain | 21.98 − 22.01 | −0.03 |
| Cp (J/(K mol of atoms)) | the expansion's bar | 2 × 1.45/37.85 × 0.33, which is Cp − Cv | 0.03 |
| Vibrational entropy (J/(K mol of atoms)) | supercell, mesh and strain | 28.45 − 28.46 | −0.01 |
| Static bulk modulus (GPa) | supercell, mesh and strain | 88.41 − 88.43 | −0.02 |

A value's bar is the root of the sum of the squares of its changes, and at least one in the last place that is printed.

### The polymorph's values

| At 300 K | Value | Error bar | The bar covers |
| --- | --- | --- | --- |
| Volume expansion, first order (10⁻⁶/K) | 37.8 | ±1.4 | supercell, mesh and strain |
| Grüneisen parameter, αBV/Cv | 1.26 | ±0.04 | supercell, mesh and strain |
| Cp (J/(K mol of atoms)) | 22.01 | ±0.04 | supercell, mesh and strain; the expansion's bar |
| Vibrational entropy (J/(K mol of atoms)) | 28.46 | ±0.01 | supercell, mesh and strain |
| Static bulk modulus (GPa) | 88.4 | ±0.1 | supercell, mesh and strain |
| Cp (J/(g K)) | 0.289 | ±0.001 | supercell, mesh and strain; the expansion's bar |
| Debye temperature of the hot limit, from the mean square frequency (K) | 532 | not calculated | nothing |

The linear expansion of S2 at 300 K, to first order and in 10⁻⁶/K, is:

| Run | Along a | Along b | Along c | Least principal value | Middle | Greatest |
| --- | --- | --- | --- | --- | --- | --- |
| Main | 10.1 | 13.8 | 12.4 | 4.4 | 13.8 | 19.6 |
| Repeated with other settings | 10.3 | 11.4 | 13.7 | 6.9 | 11.4 | 18.1 |

No bar covers anharmonicity beyond the quasi-harmonic level or the functional's error. For S2 the route over volume gave too little to compare with, so the expansion's bar lacks the two theories' difference, which may be its largest part. With the force constants interpolated between the supercell's own wave vectors, S2 has imaginary modes down to 0.58i THz, which are left out of any sum that meets them. At q = (1/2, 0, 0) in the conventional cell's reciprocal axes, interpolation gives 0.58i THz, and a supercell that holds that wave vector gives 0.62i THz. So the structure may distort when cold, and values that hang on the lowest modes are unsure. No separate long-range electric term is added to the phonons, so the splitting of longitudinal from transverse optical modes is missing at Γ and rough near it. Values above room temperature assume that the phase survives.

## Thermal conductivity of the lattice of polymorph S2

The phonons here are calculated in the learned interatomic potential that was used for the structure search.

Phonons carry heat in two ways. Each mode travels as a particle until it is scattered, which gives κ = Σ c·v·v·τ/V from its heat capacity c, group velocity v and lifetime τ. Where branches lie closer together than their widths, heat also passes between them like a wave. That second part, the coherence, comes from the terms of the Green–Kubo formula that join two different branches at one wave vector, each weighted by a Lorentzian of their difference in frequency with the sum of their widths. It is negligible in simple crystals, but its share grows with temperature, and it can dominate in large or soft cells. Both need the modes' widths, and so the cubic part of the energy.

### Polymorph S2

The structure (40 atoms in the primitive cell) is at rest in the potential, and its harmonic constants come from a supercell of 3240 atoms.

#### How anharmonic it is

Six supercells were drawn at each temperature from the harmonic phonons' own distribution of displacements, with zero-point motion and without modes under 0.3 THz. The measure is the rms of the force that the harmonic constants miss, over the rms of the whole force. The test's supercell is smaller than the phonons', and has harmonic constants of its own. Perturbation theory is taken here to be rough where that passes 0.4.

| T (K) | All atoms | F | Dy | Au |
| --- | --- | --- | --- | --- |
| 100 | 0.170 | 0.162 | 0.194 | 0.169 |
| 300 | 0.257 | 0.250 | 0.270 | 0.258 |
| 600 | 0.335 | 0.326 | 0.368 | 0.328 |

#### Third-order force constants

Each atom of the primitive cell was moved by ±0.03 Å along each axis, together with each atom within 5.25 Å of it, in a supercell of 240 atoms. That took 66,672 supercells. From the force F on a third atom, Φ = −[F(+,+) − F(+,−) − F(−,+) + F(−,−)]/(4h²), where h is the step. The constants were kept for the 42,424 ordered sets of three atoms, the first in the primitive cell, that all lie within that range of one another. They should not depend on the order of the three, and averaging over the orders changed them by 0.62%. They should also sum to zero over any one atom, since moving the whole crystal costs nothing. The cut-off breaks that rule slightly, and restoring it changed them by 1.10%.

#### Widths

A mode decays into two others, or merges with one, at a rate given by the golden rule, and its width is that rate over 2π. The sum runs over a mesh of 162 wave vectors, of which 56 are distinct, with tetrahedra for the conservation of energy. Natural isotopes add a width that doesn't depend on temperature. Widths here are full widths in THz, and a lifetime is τ = 1/(2π × width). These are the optical modes at Γ. The rule fails for a mode that is wider than its frequency, and overstates the isotopes' width in a flat branch. No separate long-range electric term is added to the phonons, so the splitting of longitudinal from transverse optical modes is missing at Γ and rough near it.

| Mode | THz | Width at 100 K | 300 K | 600 K | From isotopes | Lifetime at 300 K (ps) |
| --- | --- | --- | --- | --- | --- | --- |
| 4 | 0.65 | 0.0026 | 0.0085 | 0.0172 | 0.0000 | 18.7 |
| 5 | 0.67 | 0.0016 | 0.0056 | 0.0113 | 0.0000 | 28.5 |
| 6 | 1.08 | 0.0038 | 0.0165 | 0.0346 | 0.0000 | 9.63 |
| 7 | 1.17 | 0.0051 | 0.0166 | 0.0334 | 0.0000 | 9.61 |
| 8 | 1.28 | 0.0032 | 0.0132 | 0.0277 | 0.0000 | 12.0 |
| 9 | 1.61 | 0.0075 | 0.0297 | 0.0616 | 0.0000 | 5.36 |
| 10 | 1.67 | 0.0243 | 0.0778 | 0.1568 | 0.0000 | 2.05 |
| 11 | 1.84 | 0.0218 | 0.0738 | 0.1496 | 0.0000 | 2.16 |
| 12 | 1.87 | 0.0330 | 0.1095 | 0.2213 | 0.0000 | 1.45 |
| 13 | 1.92 | 0.0069 | 0.0311 | 0.0654 | 0.0000 | 5.12 |
| 14 | 1.96 | 0.0410 | 0.1315 | 0.2649 | 0.0000 | 1.21 |
| 15 | 2.08 | 0.0104 | 0.0429 | 0.0897 | 0.0000 | 3.71 |
| 16 | 2.08 | 0.0114 | 0.0462 | 0.0962 | 0.0000 | 3.44 |
| 17 | 2.28 | 0.0090 | 0.0440 | 0.0940 | 0.0001 | 3.61 |
| 18 | 2.31 | 0.0312 | 0.1009 | 0.2036 | 0.0000 | 1.58 |
| 19 | 2.46 | 0.0120 | 0.0535 | 0.1127 | 0.0001 | 2.97 |
| 20 | 2.54 | 0.0359 | 0.1165 | 0.2349 | 0.0000 | 1.37 |
| 21 | 2.56 | 0.0368 | 0.1208 | 0.2441 | 0.0000 | 1.32 |
| 22 | 2.63 | 0.0192 | 0.0791 | 0.1648 | 0.0001 | 2.01 |
| 23 | 2.76 | 0.0160 | 0.0674 | 0.1410 | 0.0000 | 2.36 |
| 24 | 2.84 | 0.0242 | 0.0908 | 0.1869 | 0.0000 | 1.75 |
| 25 | 2.85 | 0.0312 | 0.1104 | 0.2257 | 0.0001 | 1.44 |
| 26 | 2.86 | 0.0223 | 0.0889 | 0.1844 | 0.0000 | 1.79 |
| 27 | 3.00 | 0.0326 | 0.1132 | 0.2307 | 0.0000 | 1.41 |
| 28 | 3.10 | 0.0852 | 0.2736 | 0.5513 | 0.0000 | 0.582 |
| 29 | 3.32 | 0.0135 | 0.0708 | 0.1526 | 0.0005 | 2.23 |
| 30 | 3.36 | 0.0136 | 0.0689 | 0.1485 | 0.0005 | 2.29 |
| 31 | 3.43 | 0.0208 | 0.0827 | 0.1725 | 0.0002 | 1.92 |
| 32 | 3.46 | 0.0187 | 0.0835 | 0.1761 | 0.0002 | 1.90 |
| 33 | 3.91 | 0.0197 | 0.0944 | 0.2000 | 0.0001 | 1.68 |
| 34 | 3.99 | 0.0169 | 0.0867 | 0.1863 | 0.0002 | 1.83 |
| 35 | 4.00 | 0.0615 | 0.1881 | 0.3787 | 0.0001 | 0.846 |
| 36 | 4.09 | 0.0471 | 0.1545 | 0.3143 | 0.0002 | 1.03 |
| 37 | 4.18 | 0.0468 | 0.1460 | 0.2946 | 0.0000 | 1.09 |
| 38 | 4.21 | 0.0423 | 0.1683 | 0.3493 | 0.0001 | 0.945 |
| 39 | 4.47 | 0.0431 | 0.1644 | 0.3401 | 0.0001 | 0.968 |
| 40 | 4.54 | 0.1082 | 0.3069 | 0.6105 | 0.0000 | 0.519 |
| 41 | 4.84 | 0.0212 | 0.0926 | 0.1964 | 0.0002 | 1.72 |
| 42 | 4.86 | 0.1671 | 0.4904 | 0.9815 | 0.0002 | 0.324 |
| 43 | 4.91 | 0.1946 | 0.5574 | 1.1119 | 0.0001 | 0.285 |
| 44 | 4.95 | 0.0244 | 0.1067 | 0.2266 | 0.0001 | 1.49 |
| 45 | 5.02 | 0.0595 | 0.2236 | 0.4634 | 0.0001 | 0.711 |
| 46 | 5.11 | 0.0209 | 0.0967 | 0.2074 | 0.0003 | 1.64 |
| 47 | 5.33 | 0.0765 | 0.2214 | 0.4425 | 0.0000 | 0.719 |
| 48 | 5.42 | 0.0834 | 0.2548 | 0.5125 | 0.0001 | 0.624 |
| 49 | 5.56 | 0.0921 | 0.2858 | 0.5769 | 0.0000 | 0.557 |
| 50 | 5.64 | 0.0269 | 0.1110 | 0.2330 | 0.0001 | 1.43 |
| 51 | 5.72 | 0.0276 | 0.1113 | 0.2326 | 0.0001 | 1.43 |
| 52 | 5.73 | 0.0564 | 0.2052 | 0.4240 | 0.0006 | 0.773 |
| 53 | 5.90 | 0.0457 | 0.1684 | 0.3488 | 0.0001 | 0.944 |
| 54 | 5.92 | 0.0473 | 0.1694 | 0.3496 | 0.0000 | 0.939 |
| 55 | 6.17 | 0.0200 | 0.0894 | 0.1900 | 0.0001 | 1.78 |
| 56 | 6.32 | 0.0324 | 0.1200 | 0.2496 | 0.0001 | 1.33 |
| 57 | 6.41 | 0.0706 | 0.2506 | 0.5160 | 0.0001 | 0.635 |
| 58 | 6.44 | 0.0396 | 0.1377 | 0.2846 | 0.0001 | 1.15 |
| 59 | 6.60 | 0.0632 | 0.2292 | 0.4715 | 0.0000 | 0.694 |
| 60 | 6.62 | 0.0297 | 0.1151 | 0.2420 | 0.0000 | 1.38 |
| 61 | 6.64 | 0.0664 | 0.2447 | 0.5037 | 0.0000 | 0.650 |
| 62 | 6.73 | 0.0896 | 0.2942 | 0.6008 | 0.0000 | 0.541 |
| 63 | 6.81 | 0.0372 | 0.1643 | 0.3496 | 0.0000 | 0.969 |
| 64 | 7.04 | 0.0850 | 0.2637 | 0.5337 | 0.0000 | 0.603 |
| 65 | 7.12 | 0.0681 | 0.2377 | 0.4911 | 0.0000 | 0.669 |
| 66 | 7.24 | 0.0324 | 0.1298 | 0.2726 | 0.0000 | 1.23 |
| 67 | 7.44 | 0.0911 | 0.2788 | 0.5633 | 0.0000 | 0.571 |
| 68 | 7.47 | 0.0723 | 0.2243 | 0.4547 | 0.0000 | 0.710 |
| 69 | 7.57 | 0.0391 | 0.1268 | 0.2604 | 0.0000 | 1.25 |
| 70 | 7.57 | 0.0416 | 0.1422 | 0.2938 | 0.0000 | 1.12 |
| 71 | 7.62 | 0.0410 | 0.1417 | 0.2928 | 0.0000 | 1.12 |
| 72 | 7.63 | 0.0880 | 0.2823 | 0.5761 | 0.0000 | 0.564 |
| 73 | 7.74 | 0.1026 | 0.3260 | 0.6636 | 0.0001 | 0.488 |
| 74 | 7.79 | 0.1092 | 0.3466 | 0.7052 | 0.0000 | 0.459 |
| 75 | 8.17 | 0.0491 | 0.1743 | 0.3614 | 0.0000 | 0.913 |
| 76 | 8.54 | 0.0643 | 0.2109 | 0.4346 | 0.0000 | 0.755 |
| 77 | 8.59 | 0.1159 | 0.3546 | 0.7176 | 0.0000 | 0.449 |
| 78 | 8.77 | 0.0509 | 0.1697 | 0.3527 | 0.0000 | 0.938 |
| 79 | 8.78 | 0.0464 | 0.1592 | 0.3323 | 0.0000 | 0.999 |
| 80 | 8.79 | 0.1336 | 0.3725 | 0.7450 | 0.0000 | 0.427 |
| 81 | 8.99 | 0.1458 | 0.4048 | 0.8087 | 0.0000 | 0.393 |
| 82 | 9.19 | 0.1259 | 0.3434 | 0.6860 | 0.0000 | 0.464 |
| 83 | 9.30 | 0.1153 | 0.3017 | 0.5983 | 0.0000 | 0.528 |
| 84 | 9.35 | 0.1386 | 0.3668 | 0.7288 | 0.0000 | 0.434 |
| 85 | 9.39 | 0.0652 | 0.2133 | 0.4388 | 0.0000 | 0.746 |
| 86 | 9.46 | 0.0577 | 0.1772 | 0.3616 | 0.0000 | 0.898 |
| 87 | 9.55 | 0.1481 | 0.3992 | 0.7959 | 0.0000 | 0.399 |
| 88 | 9.87 | 0.0884 | 0.2497 | 0.5030 | 0.0000 | 0.637 |
| 89 | 9.88 | 0.0732 | 0.2130 | 0.4303 | 0.0000 | 0.747 |
| 90 | 9.89 | 0.0943 | 0.2606 | 0.5229 | 0.0000 | 0.611 |
| 91 | 9.93 | 0.1013 | 0.2649 | 0.5249 | 0.0000 | 0.601 |
| 92 | 10.29 | 0.1070 | 0.2906 | 0.5808 | 0.0000 | 0.548 |
| 93 | 10.39 | 0.1458 | 0.3659 | 0.7193 | 0.0000 | 0.435 |
| 94 | 10.42 | 0.1123 | 0.3272 | 0.6620 | 0.0000 | 0.486 |
| 95 | 10.97 | 0.1245 | 0.2980 | 0.5817 | 0.0000 | 0.534 |
| 96 | 10.98 | 0.0931 | 0.2334 | 0.4601 | 0.0000 | 0.682 |
| 97 | 11.05 | 0.1264 | 0.2945 | 0.5725 | 0.0000 | 0.541 |
| 98 | 11.24 | 0.0870 | 0.2121 | 0.4158 | 0.0000 | 0.750 |
| 99 | 11.31 | 0.1271 | 0.3002 | 0.5844 | 0.0000 | 0.530 |
| 100 | 11.42 | 0.1194 | 0.2962 | 0.5828 | 0.0000 | 0.537 |
| 101 | 11.55 | 0.0979 | 0.2519 | 0.4983 | 0.0000 | 0.632 |
| 102 | 11.67 | 0.1514 | 0.3531 | 0.6859 | 0.0000 | 0.451 |
| 103 | 11.83 | 0.1515 | 0.3556 | 0.6923 | 0.0000 | 0.448 |
| 104 | 12.11 | 0.1312 | 0.2919 | 0.5627 | 0.0000 | 0.545 |
| 105 | 12.99 | 0.1345 | 0.3212 | 0.6285 | 0.0000 | 0.496 |
| 106 | 12.99 | 0.1161 | 0.2799 | 0.5489 | 0.0000 | 0.569 |
| 107 | 13.05 | 0.2454 | 0.5273 | 1.0108 | 0.0000 | 0.302 |
| 108 | 13.11 | 0.2441 | 0.5161 | 0.9862 | 0.0000 | 0.308 |
| 109 | 13.93 | 0.1920 | 0.3750 | 0.7050 | 0.0000 | 0.424 |
| 110 | 14.90 | 0.1814 | 0.3418 | 0.6375 | 0.0000 | 0.466 |
| 111 | 15.59 | 0.2738 | 0.5190 | 0.9692 | 0.0000 | 0.307 |
| 112 | 15.63 | 0.2879 | 0.5475 | 1.0231 | 0.0000 | 0.291 |
| 113 | 16.37 | 0.1070 | 0.1876 | 0.3445 | 0.0000 | 0.848 |
| 114 | 16.37 | 0.0955 | 0.1682 | 0.3092 | 0.0000 | 0.946 |
| 115 | 16.43 | 0.1550 | 0.2943 | 0.5488 | 0.0000 | 0.541 |
| 116 | 16.44 | 0.1490 | 0.2844 | 0.5309 | 0.0000 | 0.560 |
| 117 | 17.87 | 0.0320 | 0.0613 | 0.1140 | 0.0000 | 2.60 |
| 118 | 17.90 | 0.0337 | 0.0648 | 0.1205 | 0.0000 | 2.46 |
| 119 | 18.53 | 0.0347 | 0.0624 | 0.1142 | 0.0000 | 2.55 |
| 120 | 18.66 | 0.0335 | 0.0610 | 0.1120 | 0.0000 | 2.61 |

Over the whole mesh at 300 K, with the branches numbered by frequency and the means weighted by heat capacity:

| Branch | Mean THz | Heat capacity (kJ/(m³ K)) | Mean speed (km/s) | Mean width (THz) | Particle conductivity (mW/(m K)) |
| --- | --- | --- | --- | --- | --- |
| 1 | 0.68 | 22.4 | 1.117 | 0.0215 | 161.5 |
| 2 | 0.85 | 25.2 | 0.836 | 0.0183 | 154.4 |
| 3 | 1.02 | 25.2 | 0.525 | 0.0219 | 54.7 |
| 4 | 1.09 | 25.3 | 0.759 | 0.0246 | 67.1 |
| 5 | 1.26 | 25.3 | 0.897 | 0.0346 | 93.6 |
| 6 | 1.46 | 25.3 | 0.975 | 0.0453 | 43.6 |
| 7 | 1.59 | 25.2 | 0.815 | 0.0446 | 34.6 |
| 8 | 1.67 | 25.2 | 0.853 | 0.0402 | 71.5 |
| 9 | 1.78 | 25.2 | 0.788 | 0.0524 | 47.8 |
| 10 | 1.86 | 25.2 | 0.681 | 0.0563 | 19.9 |
| 11 | 1.97 | 25.2 | 0.524 | 0.0632 | 9.9 |
| 12 | 2.05 | 25.1 | 0.697 | 0.0768 | 13.3 |
| 13 | 2.18 | 25.1 | 0.548 | 0.0681 | 8.4 |
| 14 | 2.24 | 25.1 | 0.559 | 0.0701 | 8.9 |
| 15 | 2.31 | 25.1 | 0.604 | 0.0746 | 10.3 |
| 16 | 2.39 | 25.1 | 0.601 | 0.0763 | 9.0 |
| 17 | 2.47 | 25.0 | 0.504 | 0.0825 | 6.4 |
| 18 | 2.53 | 25.0 | 0.473 | 0.0766 | 4.9 |
| 19 | 2.64 | 25.0 | 0.536 | 0.0790 | 6.1 |
| 20 | 2.70 | 25.0 | 0.503 | 0.0838 | 5.3 |
| 21 | 2.79 | 25.0 | 0.524 | 0.1025 | 4.5 |
| 22 | 2.86 | 24.9 | 0.517 | 0.0915 | 5.3 |
| 23 | 2.94 | 24.9 | 0.562 | 0.1083 | 5.6 |
| 24 | 3.00 | 24.9 | 0.492 | 0.1066 | 4.0 |
| 25 | 3.07 | 24.9 | 0.554 | 0.1249 | 4.3 |
| 26 | 3.17 | 24.8 | 0.695 | 0.1232 | 8.3 |
| 27 | 3.28 | 24.8 | 0.649 | 0.1431 | 6.1 |
| 28 | 3.34 | 24.8 | 0.612 | 0.1343 | 5.6 |
| 29 | 3.45 | 24.7 | 0.531 | 0.1018 | 5.6 |
| 30 | 3.50 | 24.7 | 0.585 | 0.1180 | 6.8 |
| 31 | 3.60 | 24.7 | 0.561 | 0.1160 | 4.8 |
| 32 | 3.69 | 24.6 | 0.738 | 0.1190 | 8.5 |
| 33 | 3.84 | 24.6 | 0.442 | 0.1684 | 2.6 |
| 34 | 3.92 | 24.6 | 0.431 | 0.1439 | 2.5 |
| 35 | 4.02 | 24.5 | 0.530 | 0.1226 | 4.4 |
| 36 | 4.09 | 24.5 | 0.410 | 0.1346 | 2.5 |
| 37 | 4.21 | 24.4 | 0.542 | 0.1336 | 3.7 |
| 38 | 4.32 | 24.4 | 0.491 | 0.1853 | 2.2 |
| 39 | 4.45 | 24.3 | 0.454 | 0.1890 | 3.1 |
| 40 | 4.51 | 24.3 | 0.561 | 0.1781 | 4.2 |
| 41 | 4.63 | 24.2 | 0.574 | 0.1474 | 3.5 |
| 42 | 4.71 | 24.2 | 0.379 | 0.2036 | 1.5 |
| 43 | 4.85 | 24.1 | 0.424 | 0.1902 | 1.9 |
| 44 | 4.93 | 24.1 | 0.358 | 0.1768 | 1.3 |
| 45 | 5.02 | 24.1 | 0.377 | 0.1725 | 1.4 |
| 46 | 5.09 | 24.0 | 0.412 | 0.1798 | 1.7 |
| 47 | 5.25 | 23.9 | 0.393 | 0.1932 | 1.4 |
| 48 | 5.30 | 23.9 | 0.408 | 0.1958 | 1.5 |
| 49 | 5.42 | 23.8 | 0.359 | 0.1866 | 1.4 |
| 50 | 5.52 | 23.8 | 0.440 | 0.1949 | 1.6 |
| 51 | 5.60 | 23.7 | 0.379 | 0.1780 | 1.5 |
| 52 | 5.68 | 23.7 | 0.369 | 0.1925 | 1.4 |
| 53 | 5.82 | 23.6 | 0.346 | 0.1711 | 1.3 |
| 54 | 5.89 | 23.6 | 0.174 | 0.1612 | 0.3 |
| 55 | 6.12 | 23.4 | 0.401 | 0.1592 | 2.0 |
| 56 | 6.22 | 23.4 | 0.401 | 0.1594 | 1.9 |
| 57 | 6.37 | 23.3 | 0.405 | 0.1904 | 1.7 |
| 58 | 6.45 | 23.2 | 0.371 | 0.2180 | 2.0 |
| 59 | 6.59 | 23.1 | 0.442 | 0.2086 | 2.1 |
| 60 | 6.67 | 23.1 | 0.423 | 0.2137 | 1.4 |
| 61 | 6.81 | 23.0 | 0.409 | 0.1963 | 1.6 |
| 62 | 6.91 | 22.9 | 0.404 | 0.2157 | 1.4 |
| 63 | 7.08 | 22.8 | 0.446 | 0.2297 | 1.6 |
| 64 | 7.16 | 22.8 | 0.379 | 0.2172 | 1.0 |
| 65 | 7.30 | 22.7 | 0.383 | 0.1878 | 1.7 |
| 66 | 7.35 | 22.6 | 0.283 | 0.1786 | 1.0 |
| 67 | 7.43 | 22.6 | 0.391 | 0.2035 | 1.4 |
| 68 | 7.50 | 22.5 | 0.308 | 0.1970 | 0.7 |
| 69 | 7.57 | 22.5 | 0.241 | 0.1895 | 0.5 |
| 70 | 7.62 | 22.5 | 0.253 | 0.1709 | 0.5 |
| 71 | 7.69 | 22.4 | 0.350 | 0.1979 | 1.2 |
| 72 | 7.75 | 22.4 | 0.411 | 0.2360 | 1.3 |
| 73 | 7.87 | 22.3 | 0.415 | 0.2455 | 1.1 |
| 74 | 7.92 | 22.2 | 0.563 | 0.2412 | 2.0 |
| 75 | 8.06 | 22.1 | 0.441 | 0.2446 | 1.3 |
| 76 | 8.19 | 22.0 | 0.564 | 0.2571 | 2.1 |
| 77 | 8.33 | 21.9 | 0.459 | 0.2522 | 1.5 |
| 78 | 8.39 | 21.9 | 0.519 | 0.2488 | 1.8 |
| 79 | 8.48 | 21.8 | 0.575 | 0.2423 | 1.9 |
| 80 | 8.58 | 21.7 | 0.458 | 0.2534 | 1.3 |
| 81 | 8.84 | 21.5 | 0.579 | 0.3082 | 1.8 |
| 82 | 8.93 | 21.5 | 0.435 | 0.3077 | 0.9 |
| 83 | 9.03 | 21.4 | 0.435 | 0.3423 | 0.8 |
| 84 | 9.19 | 21.3 | 0.376 | 0.3247 | 1.0 |
| 85 | 9.33 | 21.1 | 0.333 | 0.3362 | 0.5 |
| 86 | 9.45 | 21.0 | 0.388 | 0.2801 | 0.8 |
| 87 | 9.59 | 20.9 | 0.393 | 0.2884 | 0.8 |
| 88 | 9.70 | 20.8 | 0.485 | 0.3064 | 1.1 |
| 89 | 9.82 | 20.7 | 0.220 | 0.2837 | 0.3 |
| 90 | 9.87 | 20.7 | 0.372 | 0.3025 | 0.6 |
| 91 | 10.03 | 20.6 | 0.486 | 0.3000 | 1.2 |
| 92 | 10.20 | 20.4 | 0.485 | 0.2755 | 1.1 |
| 93 | 10.46 | 20.2 | 0.327 | 0.2787 | 0.6 |
| 94 | 10.58 | 20.1 | 0.442 | 0.2800 | 0.9 |
| 95 | 10.77 | 19.9 | 0.324 | 0.2423 | 0.6 |
| 96 | 10.85 | 19.9 | 0.403 | 0.2596 | 0.9 |
| 97 | 11.09 | 19.6 | 0.420 | 0.2360 | 1.0 |
| 98 | 11.19 | 19.6 | 0.298 | 0.2464 | 0.5 |
| 99 | 11.44 | 19.3 | 0.334 | 0.2515 | 0.6 |
| 100 | 11.60 | 19.2 | 0.346 | 0.2752 | 0.6 |
| 101 | 11.86 | 18.9 | 0.777 | 0.3113 | 2.5 |
| 102 | 11.97 | 18.9 | 0.857 | 0.3180 | 2.8 |
| 103 | 12.32 | 18.5 | 0.806 | 0.3714 | 2.5 |
| 104 | 12.60 | 18.3 | 0.666 | 0.4085 | 2.2 |
| 105 | 13.08 | 17.8 | 0.653 | 0.4123 | 1.4 |
| 106 | 13.26 | 17.7 | 0.965 | 0.3792 | 3.4 |
| 107 | 13.72 | 17.2 | 1.213 | 0.4490 | 4.6 |
| 108 | 13.96 | 17.0 | 1.165 | 0.4595 | 4.6 |
| 109 | 14.31 | 16.7 | 0.982 | 0.4625 | 3.2 |
| 110 | 14.69 | 16.3 | 0.593 | 0.4826 | 0.7 |
| 111 | 15.25 | 15.8 | 0.830 | 0.5671 | 1.3 |
| 112 | 15.29 | 15.8 | 0.794 | 0.5799 | 1.2 |
| 113 | 15.99 | 15.1 | 0.516 | 0.1816 | 1.7 |
| 114 | 16.00 | 15.1 | 0.512 | 0.1807 | 1.6 |
| 115 | 16.90 | 14.3 | 0.989 | 0.2381 | 4.7 |
| 116 | 16.91 | 14.3 | 0.988 | 0.2395 | 4.7 |
| 117 | 17.99 | 13.3 | 0.219 | 0.0623 | 0.6 |
| 118 | 18.00 | 13.3 | 0.202 | 0.0627 | 0.6 |
| 119 | 18.56 | 12.8 | 0.188 | 0.0663 | 0.5 |
| 120 | 18.62 | 12.7 | 0.213 | 0.0609 | 0.6 |

The heat capacity comes to 2.64 MJ/(m³ K), and the last column to 1.05 W/(m K). The mean mode moves at 0.52 km/s and has a width of 0.19 THz, against a mean spacing between branches of 18.71/120 = 0.16 THz. Weighted by the particle conductivity, the median speed is 1.50 km/s, the median lifetime 7.2 ps and the median mean free path 11 nm.

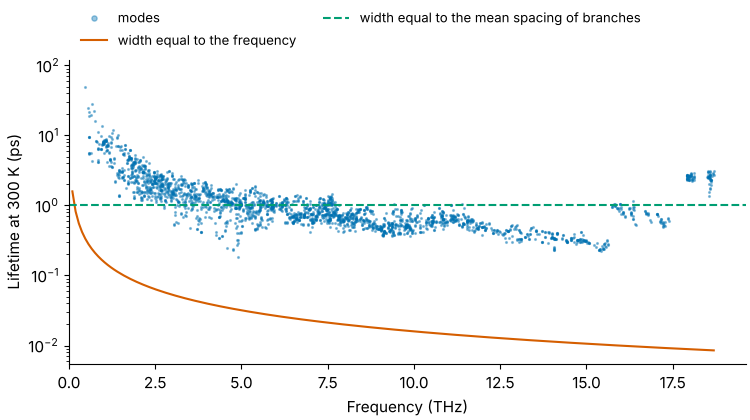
The lifetimes at 300 K of 2,500 modes of S2, picked at random from the mesh's distinct wave vectors. Modes below the dashed line overlap their neighbours, as do some above it where branches crowd. Below the solid line a mode would hardly oscillate, and none of those drawn lies there.

#### The conductivity

Conductivities are in W/(m K). x, y and z are the Cartesian axes in which the conventional cell's unit vectors are a = (1.000, 0.000, −0.007), b = (0.000, 1.000, 0.000), c = (−0.095, 0.000, 0.995).

| T (K) | xx | yy | zz | yz | xz | xy | Mean as particles | Mean between branches | Mean in total | Width ÷ frequency, capped at 100%, mean by heat capacity |
| --- | --- | --- | --- | --- | --- | --- | --- | --- | --- | --- |
| 50 | 10.805 | 10.303 | 5.854 | 0.000 | 0.058 | 0.000 | 8.836 | 0.152 | 8.987 | 0.4% |
| 100 | 4.654 | 4.387 | 2.068 | 0.000 | 0.025 | 0.000 | 3.473 | 0.230 | 3.703 | 0.9% |
| 150 | 3.101 | 2.970 | 1.302 | 0.000 | 0.020 | 0.000 | 2.158 | 0.299 | 2.458 | 1.5% |
| 200 | 2.420 | 2.383 | 1.007 | 0.000 | 0.020 | 0.000 | 1.584 | 0.353 | 1.937 | 2.0% |
| 300 | 1.791 | 1.839 | 0.769 | 0.000 | 0.020 | 0.000 | 1.047 | 0.419 | 1.466 | 3.0% |
| 400 | 1.489 | 1.562 | 0.673 | 0.000 | 0.022 | 0.000 | 0.786 | 0.455 | 1.241 | 4.1% |
| 500 | 1.309 | 1.388 | 0.623 | 0.000 | 0.023 | 0.000 | 0.630 | 0.477 | 1.107 | 5.1% |
| 600 | 1.190 | 1.266 | 0.594 | 0.000 | 0.025 | 0.000 | 0.525 | 0.492 | 1.017 | 6.1% |
| 750 | 1.070 | 1.140 | 0.569 | 0.000 | 0.027 | 0.000 | 0.421 | 0.506 | 0.927 | 7.6% |
| 900 | 0.990 | 1.053 | 0.555 | 0.000 | 0.029 | 0.000 | 0.351 | 0.515 | 0.866 | 9.1% |

At 300 K the principal values are 0.769, 1.79 and 1.84, and the terms between branches give 29% of the mean. From 300 to 600 K the mean goes as T to the power −0.53, where particles with a classical heat capacity would give −1. The value at 50 K hangs on few modes, and is the least sure.

With the heat capacity C, the mean conductivity gives the diffusivity κ/C, which sets how fast a change of temperature spreads, and the effusivity √(κC), which sets how much heat a surface takes up.

| T (K) | κ (W/(m K)) | C (MJ/(m³ K)) | Diffusivity (mm²/s) | Effusivity (W √s/(m² K)) |
| --- | --- | --- | --- | --- |
| 100 | 3.70 | 1.46 | 2.54 | 2320 |
| 300 | 1.47 | 2.64 | 0.554 | 1970 |
| 600 | 1.02 | 2.93 | 0.347 | 1730 |

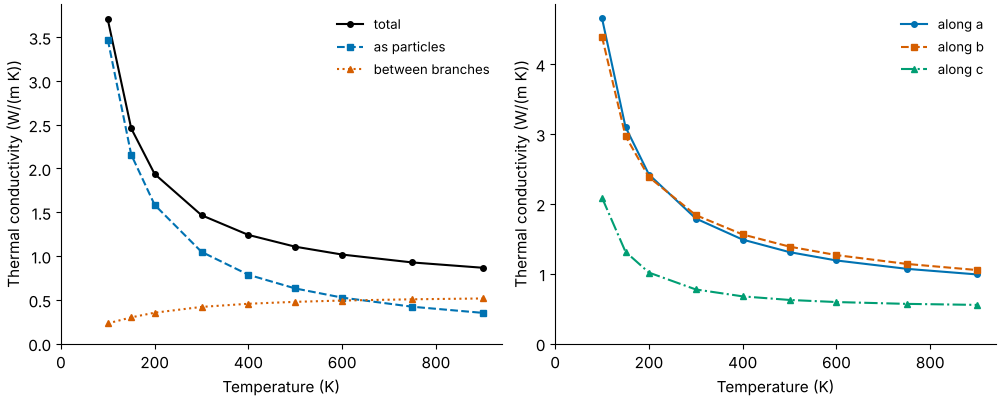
The lattice's thermal conductivity of S2, from the first run (on a mesh, with Lorentzian lines), as the mean over directions with its two parts (left), and in total along the conventional cell's axes (right).

#### Which phonons carry it

| Frequency (THz) | Particle conductivity at 300 K (mW/(m K)) |
| --- | --- |
| 0.00 to 0.94 | 417.2 |
| 0.94 to 1.87 | 324.3 |
| 1.87 to 2.81 | 91.5 |
| 2.81 to 3.74 | 64.1 |
| 3.74 to 4.68 | 32.0 |
| 4.68 to 5.61 | 14.7 |
| 5.61 to 6.55 | 11.4 |
| 6.55 to 7.48 | 13.5 |
| 7.48 to 8.42 | 12.4 |
| 8.42 to 9.35 | 9.3 |
| 9.35 to 10.29 | 5.6 |
| 10.29 to 11.22 | 4.9 |
| 11.22 to 12.16 | 5.8 |
| 12.16 to 13.09 | 6.7 |
| 13.09 to 14.03 | 10.8 |
| 14.03 to 14.96 | 6.1 |
| 14.96 to 15.90 | 3.1 |
| 15.90 to 16.84 | 8.6 |
| 16.84 to 17.77 | 3.4 |
| 17.77 to 18.71 | 2.3 |

| Mean free path up to (nm) | Share of the particle conductivity |
| --- | --- |
| 0.24 | 1.0% |
| 0.48 | 4.9% |
| 0.96 | 12.4% |
| 1.9 | 22.8% |
| 3.9 | 33.0% |
| 7.7 | 42.7% |
| 15 | 53.1% |
| 31 | 71.2% |
| 62 | 87.7% |
| 124 | 95.2% |

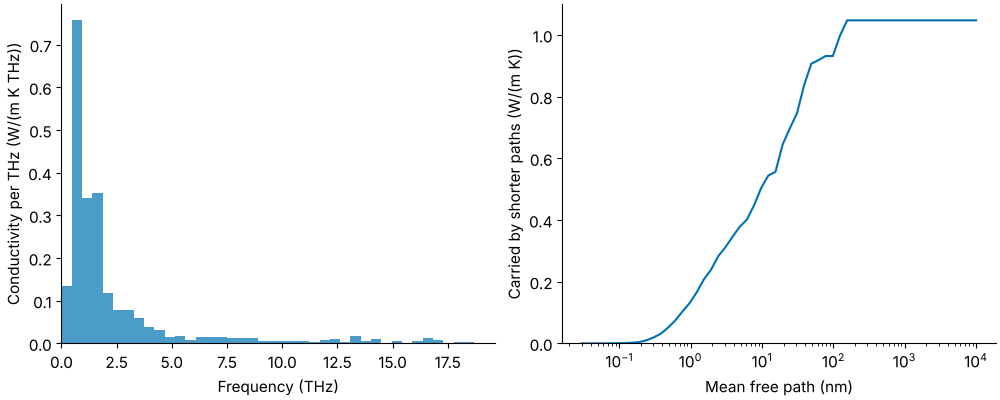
Which phonons of S2 carry the particle part of the conductivity at 300 K, by frequency (left) and accumulated over mean free path (right). Half of it comes from under 1.2 THz, and half from paths shorter than 11 nm.

Walls a distance L apart add a rate of about v/L to each mode. This is the mean conductivity with them, taking the terms between branches as unchanged, beside that of an isotopically pure crystal.

| T (K) | Large crystal | L = 10 nm | L = 30 nm | L = 100 nm | L = 1,000 nm | No isotopes |
| --- | --- | --- | --- | --- | --- | --- |
| 100 | 3.70 | 1.12 | 1.68 | 2.38 | 3.38 | 3.71 |
| 300 | 1.47 | 0.949 | 1.13 | 1.29 | 1.44 | 1.47 |
| 600 | 1.02 | 0.823 | 0.904 | 0.966 | 1.01 | 1.02 |

#### Convergence

At 300 K, as means over directions in W/(m K):

| Run | Wave vectors | Range of the constants (Å) | As particles | Between branches | Total |
| --- | --- | --- | --- | --- | --- |
| Main | 162 | 5.25 | 1.047 | 0.419 | 1.466 |
| Coarser mesh | 56 | 5.25 | 0.762 | 0.449 | 1.211 |
| Coarser mesh and shorter range | 56 | 4.30 | 0.785 | 0.447 | 1.232 |

The runs' differences give an error bar on the mean at 300 K. Where the finer mesh gives more, what a mesh misses is taken to go as its spacing.

| Source | Arithmetic | Change (W/(m K)) |
| --- | --- | --- |
| Mesh, carried on to an endless one | (1.466 − 1.211)/(∛(162/56) − 1) | 0.600 |
| Range of the constants | 1.232 − 1.211 | 0.021 |

The root of the sum of their squares is 0.600 W/(m K).

A finite mesh misses the longest sound waves, and relaxation times treat collisions that keep the crystal momentum as if they resisted the flow. Both tend to make the value too low, and leaving out four-phonon scattering and defects makes it too high.

### The polymorph's values

At 300 K the mean is 1.5 ± 0.6 W/(m K). That bar is the mean's alone, and covers the mesh and the range of the third-order constants, but those constants weren't tested against DFT for S2. It doesn't cover the harmonic supercell's size, four-phonon scattering, the shift of frequencies with temperature or defects, which may matter more.

At 300 K S2 conducts 1.79, 1.84 and 0.775 W/(m K) along its conventional axes a, b and c. Half of its particle part comes from mean free paths under 11 nm, and grains of 30 nm would bring the mean down to 1.13 W/(m K).

A screw axis or glide plane pairs bands on the zone's faces. Where the mesh has points there, their heat can be counted as coherence, so that share may be too high and the particle part too low. The total is hardly affected, but the figures for grains and free paths rest on the particle part. Along the cell's longest repeat S2 conducts 0.770 W/(m K) at 300 K on the main mesh, and 0.342 on the coarser one. The main mesh is fine along that line and coarse across it, which can overstate the sound waves that run that way. So that value and the anisotropy aren't converged. In S2 a coarser mesh changes the value at 300 K by −17%, so it isn't converged to better than that. With the force constants interpolated between the supercell's own wave vectors, S2 has imaginary modes down to 0.58i THz, which are left out of any sum that meets them. At q = (1/2, 0, 0) in the conventional cell's reciprocal axes, interpolation gives 0.58i THz, and a supercell that holds that wave vector gives 0.62i THz. So the structure may distort when cold, and values that hang on the lowest modes are unsure. No separate long-range electric term is added to the phonons, so the splitting of longitudinal from transverse optical modes is missing at Γ and rough near it. The values are for a perfect crystal, and assume that the phase survives at each temperature.

## Inelastic neutron scattering of polymorph S2

The phonons here are calculated in the learned interatomic potential that was used for the structure search.

A neutron that creates a phonon loses that phonon's energy, so the scattering at each momentum transfer Q maps the spectrum. For one mode of angular frequency ω and eigenvector e, the strength is |Σ b·exp(−Q·U·Q/2)·(Q·e)/√m|²·(n + 1)·ħ/(2ω). Σ runs over the primitive cell's N atoms, b is the natural element's coherent scattering length in pymatgen's table, U the atom's mean square displacement, m its mass and n the mode's occupation. The dynamical matrix is taken at Q with the atoms' positions in its phases, so e already holds the phase factor through which the atoms interfere. S(Q, E) is the sum of the strengths in an energy bin, averaged over the directions of Q, and divided by N and by the bin's width. Modes under 0.1 THz are left out.

### Polymorph S2

The phonons are the learned potential's, from a supercell of 3240 atoms. In each of 40 shells of Q, 0.25 1/Å thick, 100 vectors were drawn at random. The table gives S(Q, E) in thousandths of fm² per meV and atom, averaged over ranges of Q in 1/Å. Empty rows are skipped. Below the optical modes the scattering comes from few of the vectors, and is the least sure. Warming fills the low modes, but its thermal factor also weakens every one-phonon line, so the warm spectrum can lie under the cold one at high energies.

| Energy (meV) | 20 K, Q 0 to 2 | 20 K, Q 2 to 4 | 20 K, Q 4 to 6 | 20 K, Q 6 to 8 | 20 K, Q 8 to 10 | 300 K, Q 2 to 10 |
| --- | --- | --- | --- | --- | --- | --- |
| 0.0 to 2.0 | 0.5 | 13.6 | 21.4 | 55.3 | 81.1 | 301.9 |
| 2.0 to 4.0 | 1.8 | 28.0 | 69.1 | 128.3 | 220.0 | 504.0 |
| 4.0 to 6.0 | 2.5 | 33.1 | 79.4 | 148.0 | 255.9 | 426.1 |
| 6.0 to 8.0 | 3.6 | 38.5 | 89.7 | 180.6 | 257.6 | 383.9 |
| 8.0 to 10.1 | 3.9 | 43.1 | 99.6 | 193.4 | 300.4 | 373.1 |
| 10.1 to 12.1 | 4.6 | 58.4 | 132.8 | 252.5 | 397.2 | 409.5 |
| 12.1 to 14.1 | 3.8 | 40.6 | 95.0 | 190.0 | 298.6 | 287.5 |
| 14.1 to 16.1 | 3.6 | 36.2 | 89.9 | 166.6 | 258.8 | 231.3 |
| 16.1 to 18.1 | 3.6 | 33.9 | 79.1 | 141.7 | 233.6 | 187.5 |
| 18.1 to 20.1 | 3.3 | 29.8 | 76.2 | 134.5 | 197.9 | 154.1 |
| 20.1 to 22.1 | 2.8 | 28.4 | 71.1 | 122.9 | 186.3 | 128.9 |
| 22.1 to 24.1 | 2.5 | 24.7 | 64.0 | 108.5 | 164.2 | 107.2 |
| 24.1 to 26.2 | 1.7 | 19.1 | 50.8 | 92.9 | 132.1 | 85.8 |
| 26.2 to 28.2 | 1.5 | 21.7 | 52.4 | 94.8 | 138.1 | 85.1 |
| 28.2 to 30.2 | 1.2 | 18.1 | 45.4 | 80.9 | 112.8 | 67.1 |
| 30.2 to 32.2 | 3.4 | 30.1 | 78.3 | 133.2 | 190.7 | 100.1 |
| 32.2 to 34.2 | 2.1 | 18.6 | 48.3 | 81.5 | 122.1 | 65.0 |
| 34.2 to 36.2 | 1.6 | 13.3 | 31.6 | 60.2 | 86.7 | 46.0 |
| 36.2 to 38.2 | 1.8 | 13.1 | 34.2 | 59.7 | 87.5 | 46.7 |
| 38.2 to 40.2 | 2.0 | 12.3 | 31.7 | 54.2 | 85.4 | 43.6 |
| 40.2 to 42.2 | 2.1 | 12.0 | 33.8 | 59.7 | 87.3 | 44.3 |
| 42.2 to 44.3 | 1.5 | 7.1 | 20.2 | 34.5 | 52.4 | 26.5 |
| 44.3 to 46.3 | 2.6 | 8.4 | 24.2 | 45.8 | 66.2 | 32.7 |
| 46.3 to 48.3 | 2.0 | 7.0 | 18.1 | 38.4 | 56.0 | 27.2 |
| 48.3 to 50.3 | 1.3 | 3.8 | 11.9 | 21.6 | 32.0 | 15.8 |
| 50.3 to 52.3 | 1.0 | 3.3 | 8.9 | 19.1 | 27.1 | 13.1 |
| 52.3 to 54.3 | 1.1 | 3.4 | 10.0 | 18.3 | 26.1 | 12.8 |
| 54.3 to 56.3 | 1.2 | 2.5 | 8.3 | 18.5 | 23.1 | 11.6 |
| 56.3 to 58.3 | 1.0 | 3.0 | 9.2 | 16.2 | 23.9 | 11.5 |
| 58.3 to 60.4 | 0.7 | 2.2 | 7.3 | 13.1 | 19.4 | 9.0 |
| 60.4 to 62.4 | 0.8 | 2.4 | 7.8 | 14.3 | 19.0 | 9.4 |
| 62.4 to 64.4 | 0.6 | 2.5 | 7.4 | 11.8 | 18.5 | 8.3 |
| 64.4 to 66.4 | 0.4 | 2.6 | 8.3 | 15.2 | 20.1 | 8.4 |
| 66.4 to 68.4 | 0.3 | 2.0 | 4.3 | 6.4 | 12.6 | 4.5 |
| 68.4 to 70.4 | 0.3 | 1.6 | 3.6 | 5.4 | 9.9 | 3.6 |
| 70.4 to 72.4 | 0.3 | 1.3 | 3.8 | 6.6 | 9.7 | 3.8 |
| 72.4 to 74.4 | 0.4 | 1.7 | 4.5 | 8.6 | 12.9 | 4.5 |
| 74.4 to 76.4 | 0.3 | 1.6 | 4.0 | 7.8 | 11.2 | 4.0 |
| 76.4 to 78.5 | 0.6 | 3.1 | 8.1 | 11.8 | 21.6 | 7.1 |

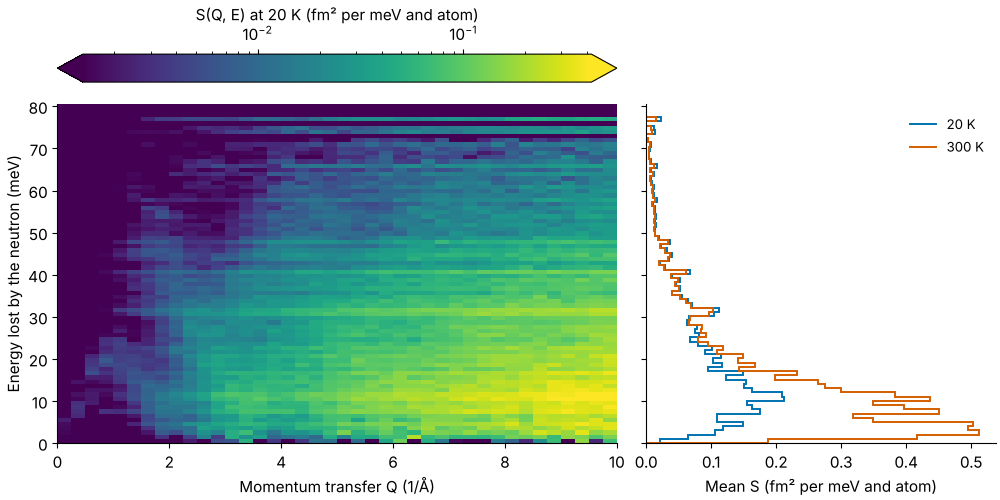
The coherent one-phonon scattering by a powder of S2 at 20 K (left, on a logarithmic scale), and its mean over Q from 2 to 10 1/Å at two temperatures (right). The speckle comes from sampling 100 vectors in each shell of Q.

These are the peaks of the mean spectrum at 20 K. A peak is a bin, 1.01 meV wide, that stands over three combined standard errors above the dip between it and any higher one. The search starts after the first bin that lies wholly above 0.1 THz, and at most the ten highest are listed.

| Energy (meV) | THz | S (fm² per meV and atom) | Standard error of S over ten batches of directions |
| --- | --- | --- | --- |
| 4.5 | 1.09 | 0.1495 | ±0.0032 |
| 7.5 | 1.82 | 0.1745 | ±0.0026 |
| 10.6 | 2.55 | 0.2119 | ±0.0040 |
| 16.6 | 4.01 | 0.1486 | ±0.0025 |
| 18.6 | 4.50 | 0.1162 | ±0.0024 |
| 20.6 | 4.99 | 0.1145 | ±0.0018 |
| 22.6 | 5.47 | 0.1013 | ±0.0024 |
| 25.6 | 6.20 | 0.0805 | ±0.0022 |
| 31.7 | 7.66 | 0.1113 | ±0.0015 |
| 40.7 | 9.85 | 0.0669 | ±0.0012 |

### Limits

The bars cover the sampling alone. Incoherent scattering, absorption, scattering by several phonons and the modes' widths are left out, as is which Q and E an instrument can reach. With the force constants interpolated between the supercell's own wave vectors, S2 has imaginary modes down to 0.58i THz, which are left out of any sum that meets them. At q = (1/2, 0, 0) in the conventional cell's reciprocal axes, interpolation gives 0.58i THz, and a supercell that holds that wave vector gives 0.62i THz. So the structure may distort when cold, and values that hang on the lowest modes are unsure. No separate long-range electric term is added to the phonons, so the splitting of longitudinal from transverse optical modes is missing at Γ and rough near it. Neutrons are strongly absorbed by natural Dy, and that absorption is left out.

## Powder patterns and thermal motion of polymorph S2

DFT here is VASP in r²SCAN+rVV10.

The phonons here are calculated in the learned interatomic potential that was used for the structure search.

A powder pattern is how a laboratory would recognise the phase. The lines' places follow from the cell by Bragg's law, λ = 2d sin θ, and their strengths from the structure factor F = Σ f·exp(−2π² g·U·g)·exp(2πi g·r), summed over the atoms. Here g is the reciprocal vector of length 1/d, r an atom's place, U its tensor of mean square displacements, and f its scattering strength. For X-rays f starts at the atomic number and falls with sin θ/λ, and for neutrons it's a fixed length, which doesn't grow with the atomic number. Both come from standard tables for neutral, natural atoms. The wavelength is set to λ = 1.5406 Å (copper Kα₁) throughout.

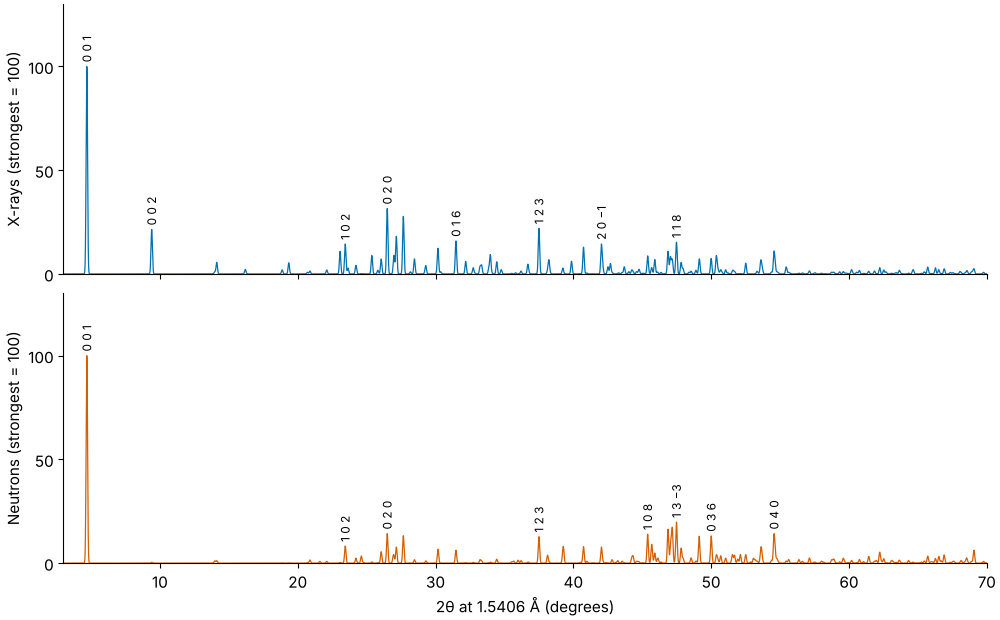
The calculated powder pattern of S2, for X-rays (top) and neutrons (bottom). Lines are given a full width of 0.12°, and some strong peaks are labelled, in the conventional cell of S2, by the reflection that adds the most at their top.

### Polymorph S2

DFT's static cell, in P2_1/m, has a = 4.282, b = 6.687 and c = 18.769 Å, with α = 90.0°, β = 94.7° and γ = 90.0°. The thermal strain comes from the learned potential's phonons in twelve strained cells. To first order it is the elastic compliance times Σ E·γ/V, where E is a mode's energy with its zero-point part, γ its Grüneisen tensor and V the volume. At 300 K that gives 0.38%, 0.53% and 0.44% along a, b and c. The cell then has a = 4.298, b = 6.723 and c = 18.852 Å, with α = 90.0°, β = 94.4° and γ = 90.0°, which is 1.4% larger in volume. The fractional coordinates are left as DFT's.

#### Thermal motion

An atom of mass m has U = Σ E·e·e*/(m·ω²), averaged over the mesh's wave vectors and summed over the branches, where E is a mode's energy with its zero-point part and e the atom's part of its eigenvector. These come from the learned potential's harmonic phonons, on a mesh of 14×10×4. A finite mesh misses a little of the longest waves' motion. At 300 K the distinct sites have the following, in Å², with B = 8π²U for the mean.

| Element and Wyckoff letter | x | y | z | Least U | Middle | Greatest | Mean U | B |
| --- | --- | --- | --- | --- | --- | --- | --- | --- |
| F f | 0.4974 | 0.4364 | 0.1447 | 0.0057 | 0.0077 | 0.0113 | 0.0082 | 0.65 |
| F f | 0.7369 | 0.4342 | 0.9724 | 0.0056 | 0.0077 | 0.0083 | 0.0072 | 0.57 |
| F f | 0.9800 | 0.0538 | 0.7991 | 0.0053 | 0.0106 | 0.0132 | 0.0097 | 0.76 |
| F e | 0.7723 | 0.7500 | 0.0789 | 0.0068 | 0.0088 | 0.0105 | 0.0087 | 0.69 |
| F e | 0.5104 | 0.7500 | 0.2551 | 0.0074 | 0.0161 | 0.0223 | 0.0153 | 1.21 |
| F e | 0.2507 | 0.7500 | 0.3877 | 0.0077 | 0.0246 | 0.0259 | 0.0194 | 1.53 |
| F f | 0.1244 | 0.5440 | 0.6744 | 0.0080 | 0.0106 | 0.0219 | 0.0135 | 1.07 |
| F e | 0.3780 | 0.2500 | 0.2688 | 0.0083 | 0.0094 | 0.0141 | 0.0106 | 0.84 |
| F e | 0.9545 | 0.2500 | 0.0943 | 0.0064 | 0.0092 | 0.0110 | 0.0088 | 0.70 |
| Dy e | 0.1482 | 0.7500 | 0.7877 | 0.0039 | 0.0047 | 0.0055 | 0.0047 | 0.37 |
| Dy e | 0.5742 | 0.7500 | 0.9581 | 0.0037 | 0.0042 | 0.0060 | 0.0046 | 0.37 |
| Dy e | 0.2813 | 0.7500 | 0.1317 | 0.0037 | 0.0042 | 0.0054 | 0.0044 | 0.35 |
| Au e | 0.8830 | 0.7500 | 0.3204 | 0.0056 | 0.0064 | 0.0090 | 0.0070 | 0.55 |
| Au e | 0.4399 | 0.2500 | 0.3864 | 0.0062 | 0.0145 | 0.0167 | 0.0124 | 0.98 |
| Au e | 0.0072 | 0.7500 | 0.5220 | 0.0074 | 0.0183 | 0.0293 | 0.0183 | 1.45 |
| Au d | 0.5000 | 0.5000 | 0.5000 | 0.0087 | 0.0149 | 0.0209 | 0.0148 | 1.17 |

| T (K) | Mean U of F | Mean U of Dy | Mean U of Au |
| --- | --- | --- | --- |
| 0 | 0.0037 | 0.0009 | 0.0013 |
| 100 | 0.0050 | 0.0017 | 0.0046 |
| 200 | 0.0077 | 0.0031 | 0.0088 |
| 300 | 0.0108 | 0.0046 | 0.0131 |
| 400 | 0.0140 | 0.0061 | 0.0175 |
| 600 | 0.0205 | 0.0091 | 0.0262 |
| 900 | 0.0305 | 0.0135 | 0.0393 |

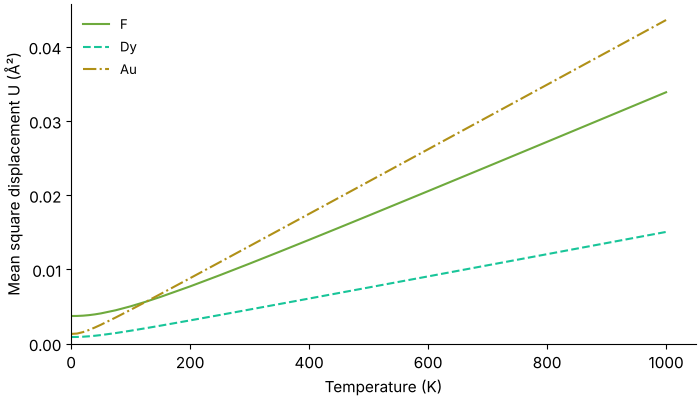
The harmonic mean square displacement along one direction in S2, averaged over directions and over each element's atoms. What remains at 0 K is zero-point motion.

#### The strongest X-ray line, worked through

For 0 0 1, d = 18.7958 Å, so 2θ = 4.70° and sin θ/λ = 0.0266 per Å. Each element's sum is over its atoms in the calculated cell of 40, and holds their phases and thermal factors.

| Element | f (electrons) | Sum, real part | Imaginary part |
| --- | --- | --- | --- |
| F | 8.95 | 7.378 | 0.000 |
| Dy | 65.57 | 3.752 | 0.000 |
| Au | 78.66 | −6.345 | 0.000 |

Adding f times each sum gives |F| = 187.0 electrons. The line's strength is |F|² times the number of equivalent reflections, 2, times the Lorentz and polarisation factor (1 + cos²2θ)/(sin²θ·cos θ) = 1187.8. Neutrons have the same form without the factor 1 + cos²2θ.

#### Lines

From 2θ = 3.1° to 70°, 138 distinct reflections reach 1% of the strongest for X-rays or for neutrons. Reflections that overlap are listed apart.

| h k l | d (Å) | 2θ (°) | Equivalents | X-ray F (electrons) | X-ray strength (strongest = 100) | Neutron F (fm) | Neutron strength (strongest = 100) |
| --- | --- | --- | --- | --- | --- | --- | --- |
| 0 0 1 | 18.7958 | 4.70 | 2 | 187.0 | 100.0 | 56.7 | 100.0 |
| 0 0 2 | 9.3979 | 9.40 | 2 | 173.7 | 21.4 | 7.2 | 0.4 |
| 0 1 1 | 6.3300 | 13.98 | 4 | 40.4 | 1.0 | 12.3 | 1.1 |
| 0 0 3 | 6.2653 | 14.12 | 2 | 133.9 | 5.6 | 18.3 | 1.2 |
| 0 1 2 | 5.4678 | 16.20 | 4 | 67.5 | 2.1 | 2.3 | 0.0 |
| 0 0 4 | 4.6990 | 18.87 | 2 | 105.9 | 1.9 | 9.1 | 0.2 |
| 0 1 3 | 4.5834 | 19.35 | 4 | 128.3 | 5.4 | 6.4 | 0.2 |
| 1 0 −1 | 4.2498 | 20.89 | 2 | 100.2 | 1.4 | 30.8 | 1.5 |
| 1 0 −2 | 4.0177 | 22.11 | 2 | 124.4 | 1.9 | 24.4 | 0.9 |
| 0 1 4 | 3.8514 | 23.07 | 4 | 218.9 | 10.9 | 11.7 | 0.4 |
| 1 0 2 | 3.7908 | 23.45 | 2 | 362.5 | 14.4 | 80.0 | 8.3 |
| 0 0 5 | 3.7592 | 23.65 | 2 | 161.0 | 2.8 | 3.4 | 0.0 |
| 1 0 −3 | 3.6713 | 24.22 | 2 | 201.0 | 4.1 | 44.7 | 2.4 |
| 1 1 0 | 3.6138 | 24.61 | 4 | 26.7 | 0.1 | 38.3 | 3.4 |
| 1 1 1 | 3.5069 | 25.38 | 4 | 218.2 | 8.8 | 16.4 | 0.6 |
| 1 1 −2 | 3.4488 | 25.81 | 4 | 100.1 | 1.8 | 10.4 | 0.2 |
| 1 0 3 | 3.4169 | 26.06 | 2 | 285.6 | 7.2 | 72.3 | 5.5 |
| 0 2 0 | 3.3614 | 26.50 | 2 | 609.0 | 31.5 | 118.1 | 14.2 |
| 0 2 1 | 3.3089 | 26.92 | 4 | 41.1 | 0.3 | 33.8 | 2.3 |
| 1 1 2 | 3.3020 | 26.98 | 4 | 229.0 | 8.6 | 35.8 | 2.5 |
| 0 1 5 | 3.2811 | 27.16 | 4 | 334.9 | 18.1 | 62.9 | 7.7 |
| 1 1 −3 | 3.2221 | 27.66 | 4 | 423.3 | 27.7 | 83.8 | 13.2 |
| 0 2 2 | 3.1650 | 28.17 | 4 | 83.3 | 1.0 | 6.9 | 0.1 |
| 0 0 6 | 3.1326 | 28.47 | 2 | 315.4 | 7.2 | 43.1 | 1.7 |
| 1 1 3 | 3.0461 | 29.30 | 4 | 161.3 | 3.6 | 25.4 | 1.1 |
| 0 2 3 | 2.9620 | 30.15 | 4 | 144.7 | 2.7 | 4.8 | 0.0 |
| 1 1 −4 | 2.9588 | 30.18 | 4 | 280.0 | 10.1 | 64.8 | 6.7 |
| 1 0 −5 | 2.9404 | 30.37 | 2 | 126.9 | 1.0 | 6.6 | 0.0 |
| 0 1 6 | 2.8395 | 31.48 | 4 | 367.7 | 15.9 | 65.1 | 6.2 |
| 1 1 4 | 2.7789 | 32.19 | 4 | 231.8 | 6.0 | 12.7 | 0.2 |
| 0 2 4 | 2.7339 | 32.73 | 4 | 165.8 | 3.0 | 16.1 | 0.4 |
| 1 1 −5 | 2.6940 | 33.23 | 4 | 181.6 | 3.4 | 34.7 | 1.6 |
| 0 0 7 | 2.6851 | 33.34 | 2 | 279.3 | 4.0 | 39.7 | 1.0 |
| 1 2 0 | 2.6449 | 33.86 | 4 | 158.3 | 2.5 | 10.0 | 0.1 |
| 1 2 −1 | 2.6364 | 33.98 | 4 | 301.8 | 9.1 | 19.1 | 0.5 |
| 1 2 1 | 2.6021 | 34.44 | 4 | 246.3 | 5.9 | 38.8 | 1.9 |
| 1 2 −2 | 2.5781 | 34.77 | 4 | 147.4 | 2.1 | 7.8 | 0.1 |
| 1 2 2 | 2.5150 | 35.67 | 4 | 16.1 | 0.0 | 29.3 | 1.0 |
| 0 1 7 | 2.4936 | 35.99 | 4 | 11.9 | 0.0 | 35.1 | 1.4 |
| 1 2 −3 | 2.4792 | 36.20 | 4 | 126.3 | 1.4 | 32.8 | 1.2 |
| 1 1 −6 | 2.4469 | 36.70 | 4 | 233.8 | 4.6 | 21.0 | 0.5 |
| 1 2 3 | 2.3962 | 37.50 | 4 | 523.4 | 22.0 | 109.4 | 12.8 |
| 1 0 −7 | 2.3585 | 38.13 | 2 | 179.9 | 1.3 | 85.6 | 3.8 |
| 1 2 −4 | 2.3531 | 38.22 | 4 | 279.5 | 6.0 | 12.3 | 0.2 |
| 0 0 8 | 2.3495 | 38.28 | 2 | 183.0 | 1.3 | 23.7 | 0.3 |
| 1 1 6 | 2.2946 | 39.23 | 4 | 190.5 | 2.6 | 52.7 | 2.7 |
| 0 2 6 | 2.2917 | 39.28 | 4 | 68.1 | 0.3 | 79.5 | 6.2 |
| 1 2 4 | 2.2595 | 39.87 | 4 | 295.2 | 6.1 | 10.0 | 0.1 |
| 1 2 −5 | 2.2131 | 40.74 | 4 | 439.4 | 12.9 | 92.8 | 7.9 |
| 2 0 −1 | 2.1477 | 42.04 | 2 | 670.4 | 14.0 | 132.6 | 7.6 |
| 2 0 0 | 2.1428 | 42.14 | 2 | 304.8 | 2.9 | 41.0 | 0.7 |
| 2 0 −2 | 2.1249 | 42.51 | 2 | 337.8 | 3.5 | 7.2 | 0.0 |
| 1 2 5 | 2.1164 | 42.69 | 4 | 289.0 | 5.0 | 1.1 | 0.0 |
| 2 0 1 | 2.1108 | 42.81 | 2 | 22.0 | 0.0 | 58.6 | 1.4 |
| 1 1 7 | 2.0913 | 43.22 | 4 | 16.7 | 0.0 | 38.0 | 1.2 |
| 1 2 −6 | 2.0699 | 43.70 | 4 | 246.2 | 3.5 | 14.4 | 0.2 |
| 2 0 2 | 2.0552 | 44.02 | 2 | 199.1 | 1.1 | 5.7 | 0.0 |
| 2 1 −1 | 2.0458 | 44.24 | 4 | 179.7 | 1.8 | 53.8 | 2.3 |
| 2 1 0 | 2.0416 | 44.33 | 4 | 132.6 | 1.0 | 63.1 | 3.2 |
| 1 1 −8 | 2.0309 | 44.58 | 4 | 139.4 | 1.1 | 32.6 | 0.8 |
| 0 3 4 | 2.0227 | 44.77 | 4 | 197.8 | 2.1 | 23.7 | 0.4 |
| 1 0 8 | 1.9965 | 45.39 | 2 | 557.8 | 8.1 | 191.5 | 13.9 |
| 2 1 −3 | 1.9845 | 45.68 | 4 | 242.0 | 3.0 | 107.6 | 8.7 |
| 1 2 6 | 1.9752 | 45.91 | 4 | 368.6 | 6.9 | 80.7 | 4.9 |
| 1 3 1 | 1.9675 | 46.10 | 4 | 130.6 | 0.9 | 38.5 | 1.1 |
| 2 1 2 | 1.9654 | 46.15 | 4 | 50.7 | 0.1 | 47.0 | 1.6 |
| 1 0 −9 | 1.9370 | 46.87 | 2 | 667.9 | 10.9 | 213.2 | 16.3 |
| 1 2 −7 | 1.9306 | 47.03 | 4 | 327.1 | 5.2 | 47.5 | 1.6 |
| 1 3 2 | 1.9291 | 47.07 | 4 | 271.7 | 3.6 | 106.2 | 8.1 |
| 0 3 5 | 1.9249 | 47.18 | 4 | 360.6 | 6.2 | 129.6 | 11.9 |
| 2 1 −4 | 1.9248 | 47.18 | 4 | 76.5 | 0.3 | 71.6 | 3.6 |
| 1 1 8 | 1.9139 | 47.47 | 4 | 409.4 | 7.9 | 117.8 | 9.8 |
| 1 3 −3 | 1.9127 | 47.50 | 4 | 411.5 | 8.0 | 124.3 | 10.9 |
| 2 1 3 | 1.9006 | 47.82 | 4 | 342.6 | 5.5 | 101.8 | 7.2 |
| 2 0 4 | 1.8954 | 47.96 | 2 | 334.3 | 2.6 | 83.7 | 2.4 |
| 1 3 3 | 1.8739 | 48.54 | 4 | 172.1 | 1.3 | 60.9 | 2.5 |
| 1 1 −9 | 1.8612 | 48.90 | 4 | 197.3 | 1.7 | 39.3 | 1.0 |
| 1 3 −4 | 1.8530 | 49.13 | 4 | 309.6 | 4.2 | 135.3 | 12.2 |
| 2 1 −5 | 1.8519 | 49.16 | 4 | 278.8 | 3.4 | 37.2 | 0.9 |
| 0 3 6 | 1.8226 | 50.00 | 4 | 399.0 | 6.7 | 142.0 | 13.0 |
| 0 1 10 | 1.8102 | 50.37 | 4 | 273.4 | 3.1 | 22.4 | 0.3 |
| 2 2 −1 | 1.8098 | 50.38 | 4 | 367.9 | 5.6 | 74.5 | 3.5 |
| 1 3 4 | 1.8062 | 50.49 | 4 | 230.2 | 2.2 | 46.5 | 1.4 |
| 1 2 −8 | 1.7994 | 50.69 | 4 | 216.1 | 1.9 | 75.3 | 3.6 |
| 2 2 1 | 1.7876 | 51.05 | 4 | 223.6 | 2.0 | 62.0 | 2.4 |
| 1 0 −10 | 1.7722 | 51.53 | 2 | 3.2 | 0.0 | 98.8 | 3.0 |
| 2 1 −6 | 1.7708 | 51.57 | 4 | 211.5 | 1.8 | 47.0 | 1.4 |
| 2 2 −3 | 1.7669 | 51.69 | 4 | 175.8 | 1.2 | 77.8 | 3.7 |
| 1 1 9 | 1.7594 | 51.93 | 4 | 46.7 | 0.1 | 56.9 | 2.0 |
| 2 2 2 | 1.7534 | 52.12 | 4 | 65.2 | 0.2 | 83.2 | 4.2 |
| 2 0 −7 | 1.7414 | 52.51 | 2 | 375.7 | 2.7 | 78.0 | 1.8 |
| 2 1 5 | 1.7414 | 52.51 | 4 | 259.3 | 2.5 | 62.0 | 2.3 |
| 2 2 −4 | 1.7244 | 53.07 | 4 | 24.1 | 0.0 | 62.5 | 2.3 |
| 0 3 7 | 1.7205 | 53.20 | 4 | 28.7 | 0.0 | 52.0 | 1.6 |
| 1 2 8 | 1.7165 | 53.33 | 4 | 186.1 | 1.3 | 40.2 | 0.9 |
| 0 0 11 | 1.7087 | 53.59 | 2 | 464.5 | 3.9 | 116.2 | 3.9 |
| 2 0 6 | 1.7085 | 53.60 | 2 | 269.5 | 1.3 | 49.1 | 0.7 |
| 2 2 3 | 1.7069 | 53.65 | 4 | 263.8 | 2.5 | 89.8 | 4.6 |
| 1 3 −6 | 1.7049 | 53.72 | 4 | 214.8 | 1.6 | 42.6 | 1.0 |
| 2 1 −7 | 1.6858 | 54.38 | 4 | 162.0 | 0.9 | 49.9 | 1.4 |
| 0 4 0 | 1.6807 | 54.56 | 2 | 763.8 | 10.1 | 215.4 | 13.0 |
| 1 2 −9 | 1.6783 | 54.64 | 4 | 322.8 | 3.6 | 90.0 | 4.5 |
| 1 0 10 | 1.6746 | 54.77 | 2 | 89.1 | 0.1 | 79.0 | 1.7 |
| 0 1 11 | 1.6561 | 55.44 | 4 | 291.2 | 2.8 | 40.5 | 0.9 |
| 2 2 4 | 1.6510 | 55.62 | 4 | 96.5 | 0.3 | 54.6 | 1.6 |
| 1 0 −11 | 1.6309 | 56.37 | 2 | 160.2 | 0.4 | 80.1 | 1.7 |
| 2 2 −6 | 1.6111 | 57.13 | 4 | 217.1 | 1.5 | 69.6 | 2.5 |
| 2 1 7 | 1.5707 | 58.74 | 4 | 166.3 | 0.8 | 44.9 | 1.0 |
| 1 2 −10 | 1.5676 | 58.86 | 4 | 140.6 | 0.6 | 46.3 | 1.1 |
| 0 0 12 | 1.5663 | 58.92 | 2 | 162.8 | 0.4 | 70.8 | 1.2 |
| 2 0 −9 | 1.5566 | 59.32 | 2 | 267.1 | 1.0 | 49.6 | 0.6 |
| 2 3 −1 | 1.5506 | 59.58 | 4 | 165.4 | 0.8 | 60.3 | 1.8 |
| 1 4 2 | 1.5364 | 60.18 | 4 | 264.5 | 1.9 | 51.7 | 1.3 |
| 2 3 −3 | 1.5233 | 60.75 | 4 | 163.0 | 0.7 | 53.7 | 1.4 |
| 1 4 3 | 1.5081 | 61.43 | 4 | 208.3 | 1.1 | 69.7 | 2.3 |
| 1 2 10 | 1.4989 | 61.85 | 4 | 234.0 | 1.4 | 43.9 | 0.9 |
| 2 3 −4 | 1.4958 | 61.99 | 4 | 53.8 | 0.1 | 52.0 | 1.2 |
| 1 3 8 | 1.4907 | 62.23 | 4 | 343.0 | 3.0 | 107.2 | 5.2 |
| 2 3 3 | 1.4844 | 62.52 | 4 | 273.9 | 1.9 | 68.8 | 2.1 |
| 1 1 −12 | 1.4724 | 63.09 | 4 | 106.0 | 0.3 | 51.9 | 1.2 |
| 2 3 −5 | 1.4608 | 63.65 | 4 | 264.3 | 1.7 | 55.2 | 1.3 |
| 2 3 4 | 1.4472 | 64.32 | 4 | 127.7 | 0.4 | 52.6 | 1.2 |
| 2 0 9 | 1.4412 | 64.62 | 2 | 292.5 | 1.0 | 42.3 | 0.4 |
| 0 3 10 | 1.4401 | 64.67 | 4 | 243.6 | 1.4 | 22.3 | 0.2 |
| 0 4 7 | 1.4246 | 65.46 | 4 | 212.0 | 1.0 | 49.6 | 1.0 |
| 0 2 12 | 1.4197 | 65.72 | 4 | 333.3 | 2.5 | 77.6 | 2.5 |
| 2 1 9 | 1.4092 | 66.27 | 4 | 364.1 | 3.0 | 73.7 | 2.3 |
| 2 3 5 | 1.4047 | 66.51 | 4 | 234.8 | 1.2 | 64.7 | 1.7 |
| 1 1 12 | 1.4043 | 66.53 | 4 | 153.7 | 0.5 | 61.5 | 1.6 |
| 3 1 −1 | 1.4013 | 66.69 | 4 | 93.3 | 0.2 | 51.6 | 1.1 |
| 3 1 −2 | 1.3975 | 66.90 | 4 | 161.9 | 0.6 | 63.4 | 1.7 |
| 3 1 0 | 1.3973 | 66.91 | 4 | 282.6 | 1.7 | 73.0 | 2.2 |
| 1 2 −12 | 1.3767 | 68.05 | 4 | 228.8 | 1.1 | 19.0 | 0.1 |
| 2 3 −7 | 1.3750 | 68.14 | 4 | 148.4 | 0.5 | 55.5 | 1.2 |
| 1 4 −7 | 1.3687 | 68.50 | 4 | 107.9 | 0.2 | 57.0 | 1.3 |
| 3 1 −4 | 1.3678 | 68.55 | 4 | 231.7 | 1.1 | 59.8 | 1.4 |
| 0 3 11 | 1.3588 | 69.07 | 4 | 315.8 | 2.0 | 114.4 | 5.2 |
| 2 3 6 | 1.3586 | 69.08 | 4 | 114.9 | 0.3 | 51.0 | 1.0 |

### Limits

Texture, absorption, anomalous scattering and diffuse scattering are left out. Neutrons are strongly absorbed by natural Dy, and that absorption is left out. With the force constants interpolated between the supercell's own wave vectors, S2 has imaginary modes down to 0.58i THz, which are left out of any sum that meets them. At q = (1/2, 0, 0) in the conventional cell's reciprocal axes, interpolation gives 0.58i THz, and a supercell that holds that wave vector gives 0.62i THz. So the structure may distort when cold, and values that hang on the lowest modes are unsure. No separate long-range electric term is added to the phonons, so the splitting of longitudinal from transverse optical modes is missing at Γ and rough near it.

## Local structure and the atoms' vibrations of polymorph S2

The phonons here are calculated in the learned interatomic potential that was used for the structure search.

Total scattering and X-ray absorption fine structure see distances between atoms, blurred by vibration. Neighbours tend to move together, so the blur is less than their separate motions would give. For two atoms joined by the unit vector d, the mean square relative displacement is σ² = d·U₁·d + d·U₂·d − 2⟨(d·u₁)(d·u₂)⟩, where U is an atom's own mean square displacement and the last term is summed over all the phonons with their phases.

### Polymorph S2

The phonons are the learned potential's, from a supercell of 3240 atoms and a mesh of 14×10×4 wave vectors. Distances are those of its static structure, with no thermal expansion.

#### Near contacts

Each row is a set of contacts that symmetry makes equal, in the first shell of its two elements. Two elements are listed if their shortest distance is within 1.25 times the larger of their nearest-neighbour distances. A shell ends at the widest gap in their distances that begins within 1.35 times the shortest. σ² is in Å². The last column is the share of the two atoms' separate motion at 300 K that their moving together removes.

| Pair | Length (Å) | In the primitive cell | σ² at 20 K | σ² at 100 K | σ² at 200 K | σ² at 300 K | σ² at 450 K | σ² at 600 K | Correlation |
| --- | --- | --- | --- | --- | --- | --- | --- | --- | --- |
| Dy–F | 2.188 | 4 | 0.0025 | 0.0026 | 0.0031 | 0.0039 | 0.0052 | 0.0067 | 60% |
| Dy–F | 2.196 | 4 | 0.0026 | 0.0027 | 0.0032 | 0.0040 | 0.0054 | 0.0070 | 59% |
| Dy–F | 2.239 | 4 | 0.0028 | 0.0029 | 0.0035 | 0.0044 | 0.0060 | 0.0077 | 55% |
| Dy–F | 2.283 | 4 | 0.0032 | 0.0034 | 0.0044 | 0.0057 | 0.0079 | 0.0102 | 52% |
| Dy–F | 2.301 | 4 | 0.0030 | 0.0033 | 0.0042 | 0.0054 | 0.0076 | 0.0098 | 44% |
| Dy–F | 2.312 | 4 | 0.0031 | 0.0034 | 0.0044 | 0.0057 | 0.0080 | 0.0104 | 48% |
| Dy–F | 2.313 | 2 | 0.0033 | 0.0037 | 0.0049 | 0.0064 | 0.0090 | 0.0117 | 42% |
| Dy–F | 2.314 | 4 | 0.0033 | 0.0035 | 0.0046 | 0.0060 | 0.0083 | 0.0108 | 47% |
| Dy–F | 2.333 | 4 | 0.0034 | 0.0036 | 0.0047 | 0.0062 | 0.0087 | 0.0113 | 47% |
| Dy–F | 2.356 | 2 | 0.0039 | 0.0044 | 0.0062 | 0.0084 | 0.0119 | 0.0156 | 40% |
| Dy–F | 2.358 | 2 | 0.0038 | 0.0042 | 0.0058 | 0.0078 | 0.0111 | 0.0145 | 41% |
| Dy–F | 2.359 | 2 | 0.0032 | 0.0039 | 0.0057 | 0.0077 | 0.0110 | 0.0144 | 46% |
| Dy–F | 2.359 | 2 | 0.0038 | 0.0043 | 0.0060 | 0.0081 | 0.0115 | 0.0150 | 38% |
| Dy–F | 2.365 | 2 | 0.0037 | 0.0043 | 0.0060 | 0.0081 | 0.0116 | 0.0151 | 33% |
| Dy–F | 2.391 | 2 | 0.0040 | 0.0048 | 0.0068 | 0.0094 | 0.0134 | 0.0176 | 33% |
| Dy–F | 2.402 | 2 | 0.0040 | 0.0047 | 0.0066 | 0.0091 | 0.0130 | 0.0170 | 33% |
| Dy–F | 2.410 | 2 | 0.0039 | 0.0044 | 0.0062 | 0.0084 | 0.0119 | 0.0156 | 31% |
| Dy–F | 2.426 | 4 | 0.0038 | 0.0045 | 0.0065 | 0.0089 | 0.0128 | 0.0167 | 40% |
| Au–F | 1.901 | 2 | 0.0016 | 0.0016 | 0.0017 | 0.0018 | 0.0022 | 0.0026 | 88% |
| Au–F | 1.928 | 2 | 0.0016 | 0.0017 | 0.0017 | 0.0019 | 0.0023 | 0.0028 | 87% |
| Au–F | 1.943 | 4 | 0.0018 | 0.0018 | 0.0019 | 0.0021 | 0.0026 | 0.0032 | 85% |
| Au–F | 2.303 | 2 | 0.0039 | 0.0045 | 0.0063 | 0.0086 | 0.0123 | 0.0161 | 44% |

Where a shell is narrow, a measurement sees its thermal σ² and the static variance of its lengths added together. By kind, and split at any gap of over 0.2 Å, these are:

| Pair | Contacts in the primitive cell | Mean length (Å) | Static variance (Å²) | Thermal σ² at 20 K (Å²) | At 300 K | Range of lengths (Å) | Range of σ² at 300 K |
| --- | --- | --- | --- | --- | --- | --- | --- |
| Dy–F | 54 | 2.315 | 0.0049 | 0.0033 | 0.0064 | 2.188 to 2.426 | 0.0039 to 0.0094 |
| Au–F from 1.90 Å | 8 | 1.929 | 0.0003 | 0.0017 | 0.0020 | 1.901 to 1.943 | 0.0018 to 0.0021 |
| Au–F from 2.30 Å | 2 | 2.303 | 0.0000 | 0.0039 | 0.0086 | 2.303 to 2.303 | 0.0086 to 0.0086 |

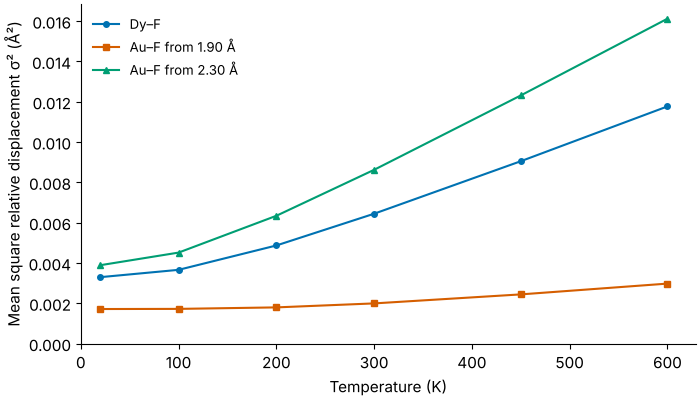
The mean σ² of each kind of near contact in S2. A stiff bond has a small value that rises slowly.

#### Pair distribution

Every pair within 13.5 Å adds a Gaussian of variance σ² at its distance. With ρᵢⱼ(r) the pairs of two elements per Å and per atom, each counted from both of its atoms, ρ the atoms per Å³ and w an element's weight, G(r) = Σ wᵢ·wⱼ·ρᵢⱼ(r)/(⟨w⟩²·r) − 4πr·ρ. Here ρ = 1/13.605. For X-rays w is taken as the atomic number, and for neutrons it is the natural element's scattering length in pymatgen's table. At 300 K, in 1/Å²:

| r (Å) | X-rays | neutrons |
| --- | --- | --- |
| 1.20 | −1.11 | −1.11 |
| 1.30 | −1.20 | −1.20 |
| 1.40 | −1.29 | −1.29 |
| 1.50 | −1.39 | −1.39 |
| 1.60 | −1.48 | −1.48 |
| 1.70 | −1.57 | −1.57 |
| 1.80 | −1.63 | −1.63 |
| 1.90 | −0.70 | −0.69 |
| 2.00 | −1.45 | −1.43 |
| 2.10 | −1.58 | −1.01 |
| 2.20 | −0.25 | 2.62 |
| 2.30 | 0.57 | 4.92 |
| 2.40 | −0.29 | 3.22 |
| 2.50 | −1.24 | 0.87 |
| 2.60 | 1.10 | 0.50 |
| 2.70 | 6.40 | 1.42 |
| 2.80 | 4.02 | 0.82 |
| 2.90 | −0.68 | −0.76 |
| 3.00 | −2.02 | −1.78 |
| 3.10 | −2.16 | −2.25 |
| 3.20 | −2.08 | −2.32 |
| 3.30 | −1.89 | −1.96 |
| 3.40 | −1.84 | −1.48 |
| 3.50 | −1.87 | −1.17 |
| 3.60 | −0.98 | −0.05 |
| 3.70 | −0.87 | −0.16 |
| 3.80 | 1.30 | 1.08 |
| 3.90 | 1.16 | 0.23 |
| 4.00 | 0.35 | −0.17 |
| 4.10 | 1.81 | 1.58 |
| 4.20 | 5.05 | 4.97 |
| 4.30 | 6.29 | 6.07 |
| 4.40 | 3.47 | 2.78 |
| 4.50 | 0.77 | −0.05 |
| 4.60 | −0.03 | −0.43 |
| 4.70 | −0.48 | −0.33 |
| 4.80 | −1.05 | −0.62 |
| 4.90 | −1.30 | −0.67 |
| 5.00 | −1.06 | −0.40 |
| 5.10 | −0.74 | −0.17 |
| 5.20 | −1.16 | −0.84 |
| 5.30 | −1.38 | −1.75 |
| 5.40 | −0.61 | −1.42 |
| 5.50 | −0.47 | −0.87 |
| 5.60 | −0.93 | −0.68 |
| 5.70 | −0.64 | −0.13 |
| 5.80 | 0.15 | 1.09 |
| 5.90 | 0.66 | 1.78 |
| 6.00 | 0.26 | 1.01 |
| 6.10 | −1.19 | −0.52 |
| 6.20 | −1.37 | −0.62 |
| 6.30 | −0.23 | 0.26 |
| 6.40 | 0.16 | 0.26 |
| 6.50 | 0.40 | 0.33 |
| 6.60 | 1.41 | 1.20 |
| 6.70 | 2.18 | 1.68 |
| 6.80 | 0.85 | 0.13 |
| 6.90 | −0.75 | −1.02 |
| 7.00 | −1.79 | −1.45 |
| 7.10 | −1.49 | −0.86 |
| 7.20 | −0.55 | −0.30 |
| 7.30 | −0.04 | −0.28 |
| 7.40 | −0.18 | −0.60 |
| 7.50 | 0.36 | −0.24 |
| 7.60 | 1.73 | 0.76 |
| 7.70 | 2.11 | 0.86 |
| 7.80 | 2.51 | 1.72 |
| 7.90 | 3.19 | 3.56 |
| 8.00 | 1.73 | 2.92 |

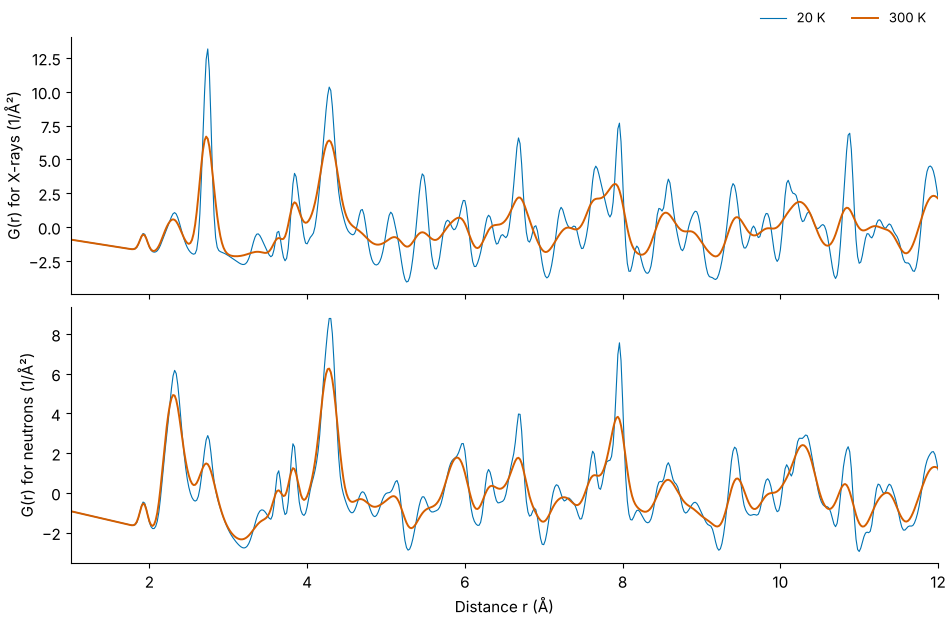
The reduced pair distribution function of S2 at 20 and 300 K, weighted for X-rays and for neutrons. The peaks' widths come from harmonic vibration alone, with no instrument's blur.

#### Kinetic energies and isotopes

An atom's kinetic energy K is half of its share of every mode's energy, and its mean force constant is its mass times its mean square angular frequency. K exceeds the classical 3kT/2 by an amount that, when hot, goes as the force constant over the mass, so among one element's sites the stiffest draws the heavy isotopes most. Modes too soft to count elsewhere are given their classical energy here. For a nominal isotope one unit heavier than the element's mean mass m, whether or not it has one, ln β = (K/kT − 3/2)/(m + 1), to first order in the mass. For the first site below at 300 K that is (47.010/25.852 − 1.5)/(19.00 + 1) = 15.92×10⁻³. Between two phases at equilibrium the difference of their 1000 ln β is the vibrational part of the fractionation, per thousand. In the heaviest elements the nucleus's size matters more.

| Element | Atoms | Nearest neighbour (Å) | K at 20 K (meV) | K at 300 K | K at 600 K | Force constant (N/m) | 1000 ln β at 300 K | At 600 K |
| --- | --- | --- | --- | --- | --- | --- | --- | --- |
| F | 4 | 2.283 | 30.205 | 47.010 | 81.845 | 131 | 15.92 | 4.15 |
| F | 4 | 2.239 | 31.051 | 47.279 | 81.983 | 135 | 16.44 | 4.28 |
| F | 4 | 2.188 | 28.949 | 46.685 | 81.694 | 127 | 15.29 | 4.00 |
| F | 2 | 2.358 | 25.463 | 44.604 | 80.557 | 91 | 11.27 | 2.90 |
| F | 2 | 1.928 | 29.956 | 48.350 | 82.707 | 160 | 18.51 | 4.98 |
| F | 2 | 1.901 | 28.459 | 47.913 | 82.487 | 153 | 17.67 | 4.77 |
| F | 4 | 1.943 | 29.956 | 47.724 | 82.301 | 146 | 17.30 | 4.59 |
| F | 2 | 2.303 | 23.795 | 43.868 | 80.166 | 79 | 9.84 | 2.52 |
| F | 2 | 2.313 | 25.723 | 44.761 | 80.643 | 94 | 11.57 | 2.99 |
| Dy | 2 | 2.188 | 13.524 | 40.676 | 78.521 | 250 | 0.45 | 0.11 |
| Dy | 2 | 2.239 | 14.000 | 40.860 | 78.617 | 275 | 0.49 | 0.13 |
| Dy | 2 | 2.196 | 13.943 | 40.788 | 78.579 | 265 | 0.48 | 0.12 |
| Au | 2 | 1.901 | 14.290 | 42.193 | 79.383 | 585 | 0.67 | 0.18 |
| Au | 2 | 2.303 | 8.461 | 39.533 | 77.936 | 119 | 0.15 | 0.04 |
| Au | 2 | 2.727 | 8.106 | 39.468 | 77.903 | 108 | 0.13 | 0.03 |
| Au | 2 | 2.684 | 8.807 | 39.592 | 77.966 | 128 | 0.16 | 0.04 |

### Limits

The motion is harmonic, so the peaks are symmetric. These values have no error bar of their own. With the force constants interpolated between the supercell's own wave vectors, S2 has imaginary modes down to 0.58i THz, which are left out of any sum that meets them. At q = (1/2, 0, 0) in the conventional cell's reciprocal axes, interpolation gives 0.58i THz, and a supercell that holds that wave vector gives 0.62i THz. So the structure may distort when cold, and values that hang on the lowest modes are unsure. No separate long-range electric term is added to the phonons, so the splitting of longitudinal from transverse optical modes is missing at Γ and rough near it. Neutrons are strongly absorbed by natural Dy, and that absorption is left out.

## Carrier masses of Dy3Au4F13 (S2)

The bands are VASP's, in r²SCAN, with a Hubbard U where the polymorph has one.

The values are those of state S2, which stands for the polymorph.

### The bands

The cell, in Å, is the one relaxed in r²SCAN+rVV10, with 40 atoms. Tensors below are in its Cartesian frame, directions in square brackets are the nearest short multiples of its vectors, within 8°, and k-points are fractions of its reciprocal vectors.

```
    4.2819     0.0000     0.0159
    0.0000     6.6870     0.0000
   -1.6016     0.0000    18.7005
```

The density was found in r²SCAN without spin–orbit coupling, in VASP, with plane waves to 500 eV on a 6×4×2 mesh. rVV10, which serves the forces, is left out.

VASP printed these iterations, with the energy, its change and the residuals:

```
       N       E                     dE             d eps       ncg     rms          rms(c)
DAV:   1    -0.790742162390E+03   -0.79074E+03   -0.94081E+00 18832   0.181E+01    0.128E+01
DAV:   2    -0.790706951437E+03    0.35211E-01   -0.85932E-01 18912   0.648E+00    0.723E+00
DAV:   3    -0.790710148485E+03   -0.31970E-02   -0.23415E-01 21168   0.265E+00    0.283E+00
DAV:   4    -0.790708039399E+03    0.21091E-02   -0.20864E-02 20056   0.113E+00    0.911E-01
DAV:   5    -0.790706353716E+03    0.16857E-02   -0.10632E-02 19936   0.656E-01    0.146E-01
DAV:   6    -0.790706196139E+03    0.15758E-03   -0.10093E-03 13688   0.243E-01    0.952E-02
DAV:   7    -0.790706172997E+03    0.23143E-04   -0.88097E-05  7880   0.794E-02    0.393E-02
DAV:   8    -0.790706180662E+03   -0.76657E-05   -0.43326E-05  7680   0.731E-02
   1 F= -.79070618E+03 E0= -.79070618E+03  d E =-.562998E-09
```

Transport needs the bands' slopes within a few kT of each edge, which a uniform mesh smooths over where a valley is narrow. So the levels were found on a 10×6×4 mesh, and its spacing was then halved, up to three times, wherever a band bends sharply near an edge. That gave 227 distinct k-points, 88 of them on the uniform mesh. 8 valence and 3 conduction bands come within 1.2 eV of the edges, and BoltzTraP2 fitted each by a Fourier series that reaches 138 Å in real space. The density, the levels and the fit took 9590 s on 16 CPUs (Intel Xeon @ 2.80GHz).

These are the levels in eV that VASP returned at the 160 k-points that come nearest to either edge, with the nearest first. V1 is the highest valence level and C1 the lowest conduction level.

| k | V3 | V2 | V1 | C1 | C2 | C3 |
| --- | --- | --- | --- | --- | --- | --- |
| (0, 0, 0) | 1.2920 | 1.3855 | 1.9121 | 2.9990 | 3.2672 | 3.2788 |
| (0, 0, 0.25) | 1.2905 | 1.3855 | 1.9121 | 2.9991 | 3.2672 | 3.2789 |
| (0, 0, 0.5) | 1.2888 | 1.3855 | 1.9121 | 2.9991 | 3.2672 | 3.2789 |
| (0, 0, 0.125) | 1.2916 | 1.3855 | 1.9121 | 2.9990 | 3.2672 | 3.2788 |
| (0, 0, 0.375) | 1.2893 | 1.3855 | 1.9121 | 2.9991 | 3.2672 | 3.2789 |
| (0.5, 0.25, 0) | 1.4261 | 1.4907 | 1.6784 | 2.1450 | 3.2841 | 3.3573 |
| (0.5, 0.25, 0.125) | 1.4261 | 1.4908 | 1.6784 | 2.1451 | 3.2841 | 3.3573 |
| (0.5, 0.25, 0.25) | 1.4262 | 1.4908 | 1.6784 | 2.1451 | 3.2841 | 3.3573 |
| (0.5, 0.25, 0.375) | 1.4262 | 1.4908 | 1.6784 | 2.1451 | 3.2841 | 3.3573 |
| (0.5, 0.25, 0.5) | 1.4261 | 1.4908 | 1.6784 | 2.1452 | 3.2841 | 3.3572 |
| (0.45, 0.167, 0) | 1.4144 | 1.5219 | 1.6387 | 2.1468 | 3.2739 | 3.3174 |
| (0.45, 0.167, −0.125) | 1.4144 | 1.5219 | 1.6387 | 2.1468 | 3.2738 | 3.3174 |
| (0.45, 0.167, 0.125) | 1.4144 | 1.5219 | 1.6387 | 2.1469 | 3.2739 | 3.3173 |
| (0.45, 0.167, 0.25) | 1.4143 | 1.5219 | 1.6387 | 2.1469 | 3.2739 | 3.3173 |
| (0.45, 0.167, −0.375) | 1.4143 | 1.5219 | 1.6386 | 2.1469 | 3.2737 | 3.3174 |
| (0.45, 0.167, −0.25) | 1.4143 | 1.5219 | 1.6387 | 2.1469 | 3.2738 | 3.3174 |
| (0.45, 0.167, 0.375) | 1.4143 | 1.5219 | 1.6386 | 2.1470 | 3.2739 | 3.3173 |
| (0.45, 0.167, 0.5) | 1.4143 | 1.5219 | 1.6386 | 2.1470 | 3.2738 | 3.3173 |
| (0.45, 0.25, 0) | 1.4110 | 1.5004 | 1.6493 | 2.1574 | 3.3415 | 3.3699 |
| (0.45, 0.25, 0.125) | 1.4109 | 1.5004 | 1.6493 | 2.1574 | 3.3415 | 3.3699 |
| (0.45, 0.25, 0.25) | 1.4109 | 1.5004 | 1.6493 | 2.1574 | 3.3415 | 3.3699 |
| (0.45, 0.25, 0.5) | 1.4109 | 1.5004 | 1.6492 | 2.1574 | 3.3414 | 3.3699 |
| (0.45, 0.25, −0.375) | 1.4109 | 1.5004 | 1.6492 | 2.1574 | 3.3415 | 3.3700 |
| (0.45, 0.25, −0.25) | 1.4110 | 1.5004 | 1.6492 | 2.1574 | 3.3414 | 3.3700 |
| (0.45, 0.25, −0.125) | 1.4110 | 1.5004 | 1.6492 | 2.1574 | 3.3415 | 3.3700 |
| (0.45, 0.25, 0.375) | 1.4110 | 1.5004 | 1.6493 | 2.1575 | 3.3415 | 3.3699 |
| (0.4, 0, 0) | 1.3828 | 1.5193 | 1.6511 | 2.1618 | 3.2088 | 3.3206 |
| (0.4, 0, −0.25) | 1.3829 | 1.5192 | 1.6510 | 2.1618 | 3.2088 | 3.3206 |
| (0.4, 0, −0.125) | 1.3829 | 1.5193 | 1.6511 | 2.1618 | 3.2088 | 3.3206 |
| (0.4, 0, 0.25) | 1.3826 | 1.5193 | 1.6509 | 2.1619 | 3.2088 | 3.3206 |
| (0.4, 0, 0.125) | 1.3827 | 1.5193 | 1.6511 | 2.1619 | 3.2089 | 3.3206 |
| (0.4, 0, −0.375) | 1.3828 | 1.5193 | 1.6509 | 2.1619 | 3.2088 | 3.3207 |
| (0.4, 0, 0.5) | 1.3827 | 1.5193 | 1.6508 | 2.1620 | 3.2088 | 3.3206 |
| (0.4, 0, 0.375) | 1.3825 | 1.5193 | 1.6509 | 2.1620 | 3.2088 | 3.3205 |
| (0.4, 0.083, 0) | 1.3817 | 1.5145 | 1.6467 | 2.1658 | 3.2274 | 3.3332 |
| (0.4, 0.083, −0.125) | 1.3817 | 1.5145 | 1.6467 | 2.1658 | 3.2274 | 3.3332 |
| (0.4, 0.083, 0.125) | 1.3816 | 1.5146 | 1.6467 | 2.1659 | 3.2275 | 3.3332 |
| (0.4, 0.083, 0.25) | 1.3815 | 1.5146 | 1.6466 | 2.1659 | 3.2275 | 3.3332 |
| (0.4, 0.083, −0.375) | 1.3817 | 1.5145 | 1.6465 | 2.1659 | 3.2274 | 3.3332 |
| (0.4, 0.083, −0.25) | 1.3817 | 1.5145 | 1.6466 | 2.1659 | 3.2274 | 3.3332 |
| (0.4, 0.083, 0.375) | 1.3814 | 1.5145 | 1.6465 | 2.1660 | 3.2275 | 3.3332 |
| (0.4, 0.083, 0.5) | 1.3816 | 1.5145 | 1.6464 | 2.1660 | 3.2274 | 3.3332 |
| (0, 0.083, 0) | 1.2728 | 1.3860 | 1.8757 | 3.0142 | 3.2868 | 3.2972 |
| (0, 0.083, 0.125) | 1.2724 | 1.3860 | 1.8757 | 3.0142 | 3.2868 | 3.2972 |
| (0, 0.083, 0.25) | 1.2714 | 1.3860 | 1.8757 | 3.0141 | 3.2868 | 3.2973 |
| (0, 0.083, 0.375) | 1.2704 | 1.3860 | 1.8757 | 3.0141 | 3.2867 | 3.2973 |
| (0, 0.083, 0.5) | 1.2700 | 1.3860 | 1.8757 | 3.0141 | 3.2867 | 3.2972 |
| (0.05, 0, 0.25) | 1.2688 | 1.3853 | 1.8664 | 3.0140 | 3.2656 | 3.2764 |
| (0.05, 0, 0.375) | 1.2680 | 1.3851 | 1.8664 | 3.0140 | 3.2656 | 3.2763 |
| (0.05, 0, −0.375) | 1.2685 | 1.3850 | 1.8664 | 3.0140 | 3.2657 | 3.2764 |
| (0.05, 0, −0.25) | 1.2695 | 1.3852 | 1.8664 | 3.0140 | 3.2658 | 3.2764 |
| (0.05, 0, 0) | 1.2702 | 1.3855 | 1.8663 | 3.0139 | 3.2656 | 3.2763 |
| (0.05, 0, 0.125) | 1.2697 | 1.3855 | 1.8663 | 3.0140 | 3.2656 | 3.2763 |
| (0.05, 0, 0.5) | 1.2679 | 1.3849 | 1.8663 | 3.0140 | 3.2658 | 3.2764 |
| (0.05, 0, −0.125) | 1.2702 | 1.3854 | 1.8663 | 3.0140 | 3.2658 | 3.2763 |
| (0.45, 0.083, 0) | 1.4151 | 1.5354 | 1.5898 | 2.1890 | 3.2215 | 3.2734 |
| (0.45, 0.083, −0.25) | 1.4151 | 1.5354 | 1.5898 | 2.1890 | 3.2213 | 3.2734 |
| (0.45, 0.083, −0.125) | 1.4151 | 1.5354 | 1.5898 | 2.1890 | 3.2214 | 3.2734 |
| (0.45, 0.083, 0.125) | 1.4151 | 1.5354 | 1.5898 | 2.1891 | 3.2215 | 3.2733 |
| (0.45, 0.083, 0.25) | 1.4150 | 1.5353 | 1.5898 | 2.1891 | 3.2216 | 3.2733 |
| (0.45, 0.083, −0.375) | 1.4150 | 1.5354 | 1.5898 | 2.1891 | 3.2214 | 3.2734 |
| (0.45, 0.083, 0.375) | 1.4149 | 1.5354 | 1.5897 | 2.1892 | 3.2216 | 3.2733 |
| (0.45, 0.083, 0.5) | 1.4150 | 1.5354 | 1.5897 | 2.1892 | 3.2214 | 3.2733 |
| (0.5, 0.333, 0.25) | 1.4250 | 1.4681 | 1.6463 | 2.1895 | 3.1250 | 3.4396 |
| (0.5, 0.333, 0.125) | 1.4250 | 1.4681 | 1.6462 | 2.1895 | 3.1250 | 3.4396 |
| (0.5, 0.333, 0) | 1.4250 | 1.4681 | 1.6462 | 2.1896 | 3.1250 | 3.4397 |
| (0.5, 0.333, 0.5) | 1.4250 | 1.4681 | 1.6463 | 2.1896 | 3.1250 | 3.4397 |
| (0.5, 0.333, 0.375) | 1.4250 | 1.4681 | 1.6463 | 2.1896 | 3.1250 | 3.4397 |
| (0.5, 0.167, 0) | 1.4281 | 1.5024 | 1.6283 | 2.1909 | 3.2715 | 3.2815 |
| (0.5, 0.167, 0.25) | 1.4281 | 1.5024 | 1.6282 | 2.1910 | 3.2715 | 3.2814 |
| (0.5, 0.167, 0.5) | 1.4280 | 1.5024 | 1.6282 | 2.1911 | 3.2715 | 3.2813 |
| (0.45, 0, 0) | 1.4150 | 1.5372 | 1.5698 | 2.2104 | 3.2028 | 3.2571 |
| (0.45, 0, −0.25) | 1.4149 | 1.5372 | 1.5697 | 2.2104 | 3.2027 | 3.2572 |
| (0.45, 0, −0.125) | 1.4149 | 1.5372 | 1.5697 | 2.2104 | 3.2028 | 3.2572 |
| (0.45, 0, 0.125) | 1.4149 | 1.5371 | 1.5698 | 2.2105 | 3.2029 | 3.2571 |
| (0.45, 0, −0.375) | 1.4149 | 1.5371 | 1.5697 | 2.2105 | 3.2027 | 3.2571 |
| (0.45, 0, 0.25) | 1.4148 | 1.5371 | 1.5698 | 2.2106 | 3.2028 | 3.2570 |
| (0.45, 0, 0.375) | 1.4147 | 1.5370 | 1.5698 | 2.2106 | 3.2027 | 3.2570 |
| (0.45, 0, 0.5) | 1.4148 | 1.5371 | 1.5697 | 2.2106 | 3.2027 | 3.2570 |
| (0.05, 0.083, 0) | 1.2550 | 1.3821 | 1.8315 | 3.0299 | 3.2841 | 3.2982 |
| (0.05, 0.083, 0.125) | 1.2544 | 1.3821 | 1.8315 | 3.0299 | 3.2841 | 3.2982 |
| (0.05, 0.083, 0.25) | 1.2536 | 1.3820 | 1.8315 | 3.0298 | 3.2842 | 3.2982 |
| (0.05, 0.083, 0.375) | 1.2529 | 1.3818 | 1.8315 | 3.0298 | 3.2843 | 3.2982 |
| (0.05, 0.083, 0.5) | 1.2528 | 1.3817 | 1.8315 | 3.0298 | 3.2842 | 3.2982 |
| (0.05, 0.083, −0.375) | 1.2533 | 1.3817 | 1.8315 | 3.0298 | 3.2841 | 3.2982 |
| (0.05, 0.083, −0.25) | 1.2542 | 1.3819 | 1.8315 | 3.0298 | 3.2841 | 3.2983 |
| (0.05, 0.083, −0.125) | 1.2549 | 1.3820 | 1.8315 | 3.0299 | 3.2841 | 3.2982 |
| (0.4, 0.167, 0) | 1.3749 | 1.5024 | 1.6084 | 2.2201 | 3.2800 | 3.3732 |
| (0.4, 0.167, 0.25) | 1.3748 | 1.5025 | 1.6083 | 2.2201 | 3.2801 | 3.3732 |
| (0.4, 0.167, −0.25) | 1.3750 | 1.5024 | 1.6082 | 2.2201 | 3.2800 | 3.3732 |
| (0.4, 0.167, 0.125) | 1.3749 | 1.5025 | 1.6084 | 2.2201 | 3.2801 | 3.3732 |
| (0.4, 0.167, −0.125) | 1.3750 | 1.5024 | 1.6083 | 2.2201 | 3.2800 | 3.3732 |
| (0.4, 0.167, 0.5) | 1.3749 | 1.5024 | 1.6081 | 2.2202 | 3.2800 | 3.3731 |
| (0.4, 0.167, 0.375) | 1.3749 | 1.5025 | 1.6082 | 2.2202 | 3.2801 | 3.3732 |
| (0.4, 0.167, −0.375) | 1.3750 | 1.5024 | 1.6082 | 2.2202 | 3.2800 | 3.3731 |
| (0.5, 0, 0) | 1.4299 | 1.4702 | 1.5872 | 2.2622 | 3.2116 | 3.2158 |
| (0.5, 0, 0.25) | 1.4299 | 1.4702 | 1.5872 | 2.2624 | 3.2115 | 3.2159 |
| (0.5, 0, 0.5) | 1.4298 | 1.4702 | 1.5872 | 2.2624 | 3.2116 | 3.2160 |
| (0, 0.167, 0) | 1.2167 | 1.3877 | 1.7805 | 3.0900 | 3.3374 | 3.3465 |
| (0, 0.167, 0.25) | 1.2157 | 1.3877 | 1.7805 | 3.0898 | 3.3375 | 3.3467 |
| (0, 0.167, 0.5) | 1.2147 | 1.3877 | 1.7805 | 3.0896 | 3.3375 | 3.3467 |
| (0.45, 0.333, 0) | 1.4011 | 1.4772 | 1.5746 | 2.2812 | 3.2904 | 3.4400 |
| (0.45, 0.333, 0.125) | 1.4011 | 1.4772 | 1.5746 | 2.2812 | 3.2904 | 3.4399 |
| (0.45, 0.333, 0.25) | 1.4011 | 1.4772 | 1.5747 | 2.2812 | 3.2904 | 3.4398 |
| (0.45, 0.333, 0.375) | 1.4011 | 1.4772 | 1.5747 | 2.2812 | 3.2904 | 3.4398 |
| (0.45, 0.333, 0.5) | 1.4011 | 1.4772 | 1.5747 | 2.2812 | 3.2904 | 3.4399 |
| (0.45, 0.333, −0.375) | 1.4012 | 1.4772 | 1.5746 | 2.2812 | 3.2904 | 3.4399 |
| (0.45, 0.333, −0.25) | 1.4012 | 1.4773 | 1.5746 | 2.2812 | 3.2904 | 3.4400 |
| (0.45, 0.333, −0.125) | 1.4011 | 1.4772 | 1.5746 | 2.2812 | 3.2904 | 3.4400 |
| (0.1, 0, 0) | 1.2260 | 1.3808 | 1.7355 | 3.0600 | 3.2554 | 3.2748 |
| (0.1, 0, 0.25) | 1.2252 | 1.3803 | 1.7355 | 3.0600 | 3.2555 | 3.2747 |
| (0.1, 0, 0.5) | 1.2250 | 1.3794 | 1.7355 | 3.0600 | 3.2553 | 3.2750 |
| (0.1, 0, −0.25) | 1.2258 | 1.3800 | 1.7355 | 3.0600 | 3.2552 | 3.2748 |
| (0.5, 0.417, 0) | 1.4273 | 1.4435 | 1.5158 | 2.3463 | 2.8414 | 3.5086 |
| (0.5, 0.417, 0.125) | 1.4273 | 1.4435 | 1.5158 | 2.3463 | 2.8414 | 3.5086 |
| (0.5, 0.417, 0.25) | 1.4273 | 1.4435 | 1.5159 | 2.3463 | 2.8414 | 3.5086 |
| (0.5, 0.417, 0.375) | 1.4273 | 1.4434 | 1.5159 | 2.3463 | 2.8414 | 3.5085 |
| (0.5, 0.417, 0.5) | 1.4273 | 1.4434 | 1.5159 | 2.3463 | 2.8414 | 3.5085 |
| (0.35, 0, 0) | 1.3331 | 1.4416 | 1.6086 | 2.3674 | 3.2219 | 3.3867 |
| (0.35, 0, 0.125) | 1.3329 | 1.4416 | 1.6086 | 2.3674 | 3.2219 | 3.3867 |
| (0.35, 0, 0.25) | 1.3328 | 1.4416 | 1.6084 | 2.3674 | 3.2218 | 3.3867 |
| (0.35, 0, −0.25) | 1.3333 | 1.4415 | 1.6081 | 2.3674 | 3.2220 | 3.3867 |
| (0.35, 0, −0.125) | 1.3332 | 1.4416 | 1.6084 | 2.3674 | 3.2220 | 3.3867 |
| (0.35, 0, 0.375) | 1.3328 | 1.4416 | 1.6082 | 2.3675 | 3.2218 | 3.3866 |
| (0.35, 0, 0.5) | 1.3330 | 1.4415 | 1.6080 | 2.3675 | 3.2218 | 3.3867 |
| (0.35, 0, −0.375) | 1.3332 | 1.4415 | 1.6080 | 2.3675 | 3.2219 | 3.3867 |
| (0.4, 0.25, 0) | 1.3501 | 1.4865 | 1.5342 | 2.3675 | 3.3557 | 3.4322 |
| (0.4, 0.25, 0.125) | 1.3501 | 1.4866 | 1.5342 | 2.3675 | 3.3558 | 3.4321 |
| (0.4, 0.25, 0.25) | 1.3501 | 1.4866 | 1.5342 | 2.3675 | 3.3558 | 3.4322 |
| (0.4, 0.25, 0.375) | 1.3502 | 1.4866 | 1.5341 | 2.3675 | 3.3557 | 3.4322 |
| (0.4, 0.25, −0.375) | 1.3502 | 1.4865 | 1.5340 | 2.3675 | 3.3556 | 3.4322 |
| (0.4, 0.25, −0.25) | 1.3502 | 1.4865 | 1.5340 | 2.3675 | 3.3556 | 3.4321 |
| (0.4, 0.25, −0.125) | 1.3502 | 1.4865 | 1.5341 | 2.3675 | 3.3557 | 3.4322 |
| (0.4, 0.25, 0.5) | 1.3502 | 1.4865 | 1.5340 | 2.3676 | 3.3557 | 3.4322 |
| (0.35, 0.083, 0) | 1.3250 | 1.4361 | 1.5783 | 2.4128 | 3.2401 | 3.3897 |
| (0.35, 0.083, 0.125) | 1.3249 | 1.4362 | 1.5783 | 2.4128 | 3.2402 | 3.3897 |
| (0.35, 0.083, 0.25) | 1.3248 | 1.4362 | 1.5782 | 2.4128 | 3.2402 | 3.3897 |
| (0.35, 0.083, 0.375) | 1.3249 | 1.4361 | 1.5780 | 2.4128 | 3.2400 | 3.3897 |
| (0.35, 0.083, −0.25) | 1.3252 | 1.4361 | 1.5779 | 2.4128 | 3.2401 | 3.3896 |
| (0.35, 0.083, −0.125) | 1.3251 | 1.4361 | 1.5781 | 2.4128 | 3.2401 | 3.3896 |
| (0.35, 0.083, 0.5) | 1.3250 | 1.4361 | 1.5778 | 2.4129 | 3.2401 | 3.3896 |
| (0.35, 0.083, −0.375) | 1.3252 | 1.4361 | 1.5778 | 2.4129 | 3.2401 | 3.3896 |
| (0.1, 0.167, 0) | 1.1697 | 1.3585 | 1.6304 | 3.1529 | 3.3291 | 3.3697 |
| (0.1, 0.167, 0.25) | 1.1688 | 1.3586 | 1.6304 | 3.1528 | 3.3292 | 3.3696 |
| (0.1, 0.167, 0.5) | 1.1688 | 1.3582 | 1.6304 | 3.1528 | 3.3292 | 3.3696 |
| (0.1, 0.167, −0.25) | 1.1697 | 1.3582 | 1.6304 | 3.1529 | 3.3291 | 3.3698 |
| (0.45, 0.417, 0.25) | 1.3579 | 1.4584 | 1.4824 | 2.4888 | 3.0317 | 3.5077 |
| (0.45, 0.417, 0.375) | 1.3579 | 1.4583 | 1.4824 | 2.4888 | 3.0317 | 3.5076 |
| (0.45, 0.417, 0) | 1.3580 | 1.4584 | 1.4823 | 2.4889 | 3.0317 | 3.5077 |
| (0.45, 0.417, 0.125) | 1.3580 | 1.4584 | 1.4823 | 2.4889 | 3.0317 | 3.5077 |
| (0.45, 0.417, 0.5) | 1.3580 | 1.4583 | 1.4824 | 2.4889 | 3.0317 | 3.5076 |
| (0.45, 0.417, −0.375) | 1.3580 | 1.4584 | 1.4824 | 2.4889 | 3.0317 | 3.5076 |
| (0.45, 0.417, −0.25) | 1.3580 | 1.4584 | 1.4823 | 2.4889 | 3.0317 | 3.5077 |
| (0.45, 0.417, −0.125) | 1.3580 | 1.4584 | 1.4823 | 2.4889 | 3.0317 | 3.5077 |
| (0, 0.333, 0.25) | 1.1199 | 1.3965 | 1.5535 | 3.4675 | 3.4756 | 3.5214 |
| (0, 0.333, 0.5) | 1.1200 | 1.3965 | 1.5535 | 3.4673 | 3.4757 | 3.5212 |
| (0, 0.333, 0) | 1.1198 | 1.3965 | 1.5534 | 3.4676 | 3.4756 | 3.5216 |
| (0.35, 0.167, 0.125) | 1.2864 | 1.4254 | 1.5194 | 2.5508 | 3.2910 | 3.4167 |
| (0.35, 0.167, 0) | 1.2864 | 1.4254 | 1.5193 | 2.5508 | 3.2910 | 3.4167 |
| (0.35, 0.167, 0.25) | 1.2865 | 1.4253 | 1.5193 | 2.5508 | 3.2910 | 3.4167 |

BoltzTraP2 returned 1.9121 eV for the valence band's top and 2.1369 eV for the conduction band's bottom. Their difference is a gap of 0.225 eV, against 0.218 eV in the run that relaxed the cell, which had rVV10 and other settings. The gap is left as it is, with no hybrid's correction.

A series can swing between its points, so 40 further k-points beside the edges were calculated and kept out of the fit:

| k | V1 calculated | V1 fitted | C1 calculated | C1 fitted |
| --- | --- | --- | --- | --- |
| (0.007, −0.005, 0.011) | 1.9110 | 1.9110 | 2.9993 | 2.9994 |
| (0.005, 0.026, −0.028) | 1.9079 | 1.9079 | 3.0003 | 3.0007 |
| (−0.019, 0.016, 0.071) | 1.9039 | 1.9037 | 3.0016 | 3.0019 |
| (−0.035, 0.068, −0.057) | 1.8650 | 1.8650 | 3.0161 | 3.0163 |
| (0.007, −0.005, 0.261) | 1.9110 | 1.9110 | 2.9994 | 2.9995 |
| (0.005, 0.026, 0.222) | 1.9079 | 1.9079 | 3.0003 | 3.0007 |
| (−0.019, 0.016, 0.321) | 1.9039 | 1.9037 | 3.0017 | 3.0020 |
| (−0.035, 0.068, 0.193) | 1.8650 | 1.8650 | 3.0161 | 3.0162 |
| (0.007, −0.005, −0.489) | 1.9110 | 1.9110 | 2.9994 | 2.9995 |
| (0.005, 0.026, 0.472) | 1.9079 | 1.9079 | 3.0003 | 3.0008 |
| (−0.019, 0.016, −0.429) | 1.9039 | 1.9037 | 3.0016 | 3.0020 |
| (−0.035, 0.068, 0.443) | 1.8650 | 1.8650 | 3.0160 | 3.0162 |
| (0.007, 0.162, 0.011) | 1.7862 | 1.7861 | 3.0836 | 3.0828 |
| (0.005, 0.193, −0.028) | 1.7432 | 1.7447 | 3.1329 | 3.1408 |
| (−0.019, 0.183, 0.071) | 1.7523 | 1.7534 | 3.1177 | 3.1234 |
| (−0.035, 0.235, −0.057) | 1.6659 | 1.6705 | 3.2293 | 3.2505 |
| (0.007, 0.162, 0.261) | 1.7862 | 1.7861 | 3.0834 | 3.0826 |
| (0.005, 0.193, 0.222) | 1.7432 | 1.7447 | 3.1327 | 3.1406 |
| (−0.019, 0.183, 0.321) | 1.7523 | 1.7535 | 3.1174 | 3.1232 |
| (−0.035, 0.235, 0.193) | 1.6659 | 1.6705 | 3.2292 | 3.2504 |
| (0.407, −0.005, 0.011) | 1.6405 | 1.6420 | 2.1581 | 2.1570 |
| (0.405, 0.026, −0.028) | 1.6441 | 1.6450 | 2.1580 | 2.1572 |
| (0.381, 0.016, 0.071) | 1.6572 | 1.6550 | 2.2048 | 2.2059 |
| (0.365, 0.068, −0.057) | 1.6192 | 1.6189 | 2.3015 | 2.3002 |
| (0.407, −0.005, 0.261) | 1.6403 | 1.6418 | 2.1582 | 2.1571 |
| (0.405, 0.026, 0.222) | 1.6439 | 1.6448 | 2.1581 | 2.1573 |
| (0.381, 0.016, 0.321) | 1.6569 | 1.6547 | 2.2049 | 2.2060 |
| (0.365, 0.068, 0.193) | 1.6192 | 1.6188 | 2.3016 | 2.3002 |
| (0.407, −0.005, −0.489) | 1.6402 | 1.6417 | 2.1582 | 2.1572 |
| (0.405, 0.026, 0.472) | 1.6438 | 1.6447 | 2.1582 | 2.1574 |
| (0.381, 0.016, −0.429) | 1.6568 | 1.6546 | 2.2049 | 2.2060 |
| (0.365, 0.068, 0.443) | 1.6188 | 1.6185 | 2.3016 | 2.3003 |
| (0.407, −0.005, −0.239) | 1.6404 | 1.6419 | 2.1581 | 2.1570 |
| (0.405, 0.026, −0.278) | 1.6439 | 1.6449 | 2.1580 | 2.1572 |
| (0.381, 0.016, −0.179) | 1.6570 | 1.6548 | 2.2048 | 2.2059 |
| (0.365, 0.068, −0.307) | 1.6188 | 1.6185 | 2.3016 | 2.3002 |
| (−0.493, 0.329, 0.011) | 1.6498 | 1.6496 | 2.1849 | 2.1870 |
| (−0.495, 0.359, −0.028) | 1.6118 | 1.6096 | 2.2300 | 2.2181 |
| (0.481, 0.349, 0.071) | 1.6146 | 1.6124 | 2.2265 | 2.2193 |
| (0.465, 0.401, −0.057) | 1.5134 | 1.5152 | 2.3794 | 2.3649 |

Over all the bands, weighted by how near each level is to its edge, the root mean square miss is 2.2 meV. The series overshoots the calculated edges by 8 meV at most.

### Valleys and band edges

A valley is a minimum of a band's distance from the gap. Minima with a barrier of under 15 meV between them count as one valley, which is placed at a point of symmetry if it holds one, and its depth is that of its lowest point. These lie within 0.3 eV of their edge. Copies are those that symmetry makes, less any that are joined in that way, and more copies or bands hold more carriers at the same energy.

| Carriers | k | Depth (eV) | Copies | Bands |
| --- | --- | --- | --- | --- |
| holes | (0, 0, 0) | 0.000 | 1 | 1 |
| holes | (0.5, 0.267, 0.5) | 0.232 | 2 | 1 |
| holes | (−0.393, 0, −0.083) | 0.256 | 2 | 1 |
| electrons | (0.464, 0.217, −0.083) | 0.000 | 2 | 1 |

The highest valence band is 0.57 eV wide among the calculated points, and the lowest conduction band 1.39 eV.

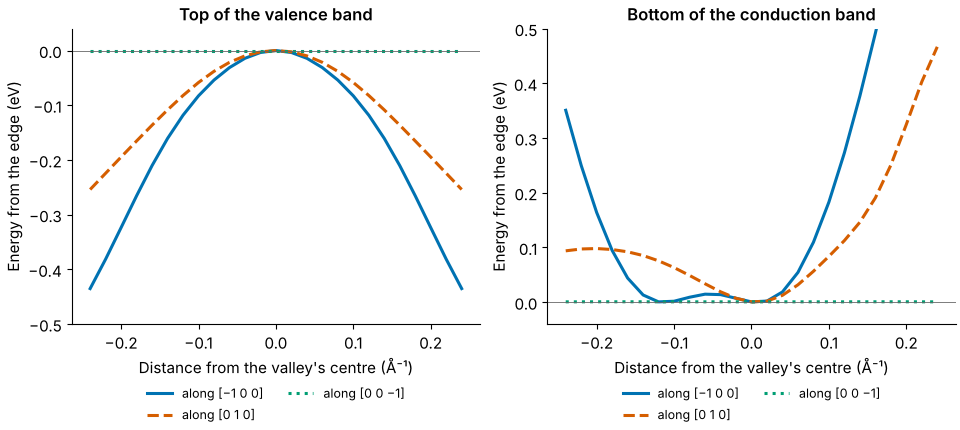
The interpolated bands of Dy3Au4F13 (S2) near each edge, in r²SCAN, along the three principal axes of that side's conductivity. Thick lines are the band at the edge, and thin ones any of the next three that come into view. The two panels have their own scales.

The band at the holes' edge, in eV from that edge, through k = (0, 0, 0):

| Distance (Å⁻¹) | Along [−1 0 0] | Along [0 1 0] | Along [0 0 −1] |
| --- | --- | --- | --- |
| −0.24 | −0.4351 | −0.2540 | 0.0000 |
| −0.22 | −0.3813 | −0.2243 | 0.0000 |
| −0.20 | −0.3236 | −0.1946 | 0.0000 |
| −0.18 | −0.2655 | −0.1653 | 0.0000 |
| −0.16 | −0.2103 | −0.1364 | 0.0000 |
| −0.14 | −0.1607 | −0.1085 | 0.0000 |
| −0.12 | −0.1182 | −0.0822 | 0.0000 |
| −0.10 | −0.0828 | −0.0584 | 0.0000 |
| −0.08 | −0.0540 | −0.0380 | 0.0000 |
| −0.06 | −0.0312 | −0.0216 | 0.0000 |
| −0.04 | −0.0142 | −0.0097 | 0.0000 |
| −0.02 | −0.0036 | −0.0024 | 0.0000 |
| 0.00 | 0.0000 | 0.0000 | 0.0000 |
| 0.02 | −0.0036 | −0.0024 | 0.0000 |
| 0.04 | −0.0142 | −0.0097 | 0.0000 |
| 0.06 | −0.0312 | −0.0216 | 0.0000 |
| 0.08 | −0.0540 | −0.0380 | 0.0000 |
| 0.10 | −0.0828 | −0.0584 | 0.0000 |
| 0.12 | −0.1182 | −0.0822 | 0.0000 |
| 0.14 | −0.1607 | −0.1085 | 0.0000 |
| 0.16 | −0.2103 | −0.1364 | 0.0000 |
| 0.18 | −0.2655 | −0.1653 | 0.0000 |
| 0.20 | −0.3236 | −0.1946 | 0.0000 |
| 0.22 | −0.3813 | −0.2243 | 0.0000 |
| 0.24 | −0.4351 | −0.2540 | 0.0000 |

Its rise is its mean move away from the gap at ±0.04 Å⁻¹, and a parabola has m/mₑ = 3.81 eV Å² × k² over that rise. These masses are the fitted series' at this one point, and the next section's average over all the warm carriers.

| Along | Rise (meV) | Mass (mₑ) |
| --- | --- | --- |
| [−1 0 0] | 14.20 | 0.43 |
| [0 1 0] | 9.70 | 0.63 |
| [0 0 −1] | 0.00 | flat |

The band at the electrons' edge, in eV from that edge, through k = (0.464, 0.217, −0.083):

| Distance (Å⁻¹) | Along [−1 0 0] | Along [0 1 0] | Along [0 0 −1] |
| --- | --- | --- | --- |
| −0.24 | 0.3508 | 0.0939 | 0.0007 |
| −0.22 | 0.2500 | 0.0973 | 0.0007 |
| −0.20 | 0.1639 | 0.0981 | 0.0008 |
| −0.18 | 0.0946 | 0.0963 | 0.0008 |
| −0.16 | 0.0441 | 0.0921 | 0.0008 |
| −0.14 | 0.0132 | 0.0853 | 0.0008 |
| −0.12 | 0.0006 | 0.0756 | 0.0007 |
| −0.10 | 0.0018 | 0.0633 | 0.0007 |
| −0.08 | 0.0091 | 0.0489 | 0.0007 |
| −0.06 | 0.0147 | 0.0337 | 0.0007 |
| −0.04 | 0.0139 | 0.0191 | 0.0007 |
| −0.02 | 0.0072 | 0.0072 | 0.0007 |
| 0.00 | 0.0006 | 0.0006 | 0.0006 |
| 0.02 | 0.0021 | 0.0019 | 0.0007 |
| 0.04 | 0.0188 | 0.0126 | 0.0007 |
| 0.06 | 0.0544 | 0.0318 | 0.0007 |
| 0.08 | 0.1095 | 0.0565 | 0.0007 |
| 0.10 | 0.1830 | 0.0838 | 0.0007 |
| 0.12 | 0.2729 | 0.1126 | 0.0007 |
| 0.14 | 0.3767 | 0.1462 | 0.0008 |
| 0.16 | 0.4914 | 0.1906 | 0.0008 |
| 0.18 | 0.6122 | 0.2505 | 0.0008 |
| 0.20 | 0.7328 | 0.3248 | 0.0008 |
| 0.22 | 0.8462 | 0.4028 | 0.0007 |
| 0.24 | 0.9458 | 0.4668 | 0.0007 |

Its rises and masses are found in the same way.

| Along | Rise (meV) | Mass (mₑ) |
| --- | --- | --- |
| [−1 0 0] | 15.75 | 0.39 |
| [0 1 0] | 15.25 | 0.40 |
| [0 0 −1] | 0.10 | flat |

### Effective masses

The mass that counts for conduction averages over every valley and band that the carriers occupy. With one time τ between collisions, σ = ne²τ/m, so the calculated σ/τ and n give the tensor 1/m without any knowledge of τ.

For holes at 300 K, BoltzTraP2 returned these densities and conductivities, with σ/τ in 10¹⁶ S/(m s):

| Fermi level into the band (eV) | Holes per cm³ | xx | xy | xz | yy | yz | zz |
| --- | --- | --- | --- | --- | --- | --- | --- |
| −0.200 | 1.36×10¹⁶ | 0.0833 | 0.0000 | 0.0003 | 0.0564 | 0.0000 | 0.0000 |
| −0.180 | 2.95×10¹⁶ | 0.1805 | 0.0000 | 0.0007 | 0.1222 | 0.0000 | 0.0000 |
| −0.160 | 6.39×10¹⁶ | 0.3911 | 0.0000 | 0.0015 | 0.2647 | 0.0000 | 0.0000 |
| −0.140 | 1.38×10¹⁷ | 0.8468 | 0.0000 | 0.0031 | 0.5731 | 0.0000 | 0.0000 |
| −0.120 | 2.99×10¹⁷ | 1.8307 | 0.0000 | 0.0068 | 1.2390 | 0.0000 | 0.0000 |
| −0.100 | 6.44×10¹⁷ | 3.9460 | 0.0000 | 0.0147 | 2.6704 | 0.0000 | 0.0001 |
| −0.080 | 1.38×10¹⁸ | 8.4515 | 0.0000 | 0.0314 | 5.7186 | 0.0000 | 0.0001 |
| −0.060 | 2.92×10¹⁸ | 17.8640 | 0.0000 | 0.0664 | 12.0832 | 0.0000 | 0.0003 |
| −0.040 | 6.02×10¹⁸ | 36.7874 | 0.0000 | 0.1367 | 24.8642 | 0.0000 | 0.0005 |
| −0.020 | 1.19×10¹⁹ | 72.2754 | 0.0000 | 0.2687 | 48.7674 | 0.0000 | 0.0011 |
| 0.000 | 2.17×10¹⁹ | 131.9650 | 0.0000 | 0.4905 | 88.7154 | 0.0000 | 0.0020 |
| +0.020 | 3.64×10¹⁹ | 219.4690 | 0.0000 | 0.8158 | 146.4580 | 0.0000 | 0.0032 |
| +0.040 | 5.53×10¹⁹ | 331.6650 | 0.0000 | 1.2329 | 218.4930 | 0.0000 | 0.0049 |
| +0.060 | 7.74×10¹⁹ | 461.7590 | 0.0000 | 1.7165 | 298.2900 | 0.0000 | 0.0068 |

Between those rows, the 9.2×10¹⁷ holes per cm³ of a net doping of 10¹⁷ have this σ/τ, in the same unit:

```
    5.6530     0.0000     0.0210
    0.0000     3.8254     0.0000
    0.0210     0.0000     0.0001
```

Dividing by ne²/mₑ = 2.602, also in that unit, gives 1/m in 1/mₑ:

```
    2.173     0.000     0.008
    0.000     1.470     0.000
    0.008     0.000     0.000
```

Its principal masses are 0.46 along [1 0 0], 0.68 along [0 1 0] and over 30 along [0 0 1]. The conductivity mass of grains side by side is their harmonic mean, 0.823 mₑ. The Fermi level lies 0.091 eV from the edge, inside the gap, where one parabolic band of free electrons would hold 7.47×10¹⁷ per cm³. The density-of-states mass is therefore (9.23×10¹⁷/7.47×10¹⁷)^(2/3) = 1.15 mₑ.

With four different tenths of the k-points left out of the fit, though never the two at the edges, the conductivity mass is 0.8233, 0.8210, 0.8238 and 0.8220. Its largest change, 0.0025 mₑ, is taken as the error from the sampling.

For electrons at 300 K, BoltzTraP2 returned these densities and conductivities, with σ/τ in 10¹⁶ S/(m s):

| Fermi level into the band (eV) | Electrons per cm³ | xx | xy | xz | yy | yz | zz |
| --- | --- | --- | --- | --- | --- | --- | --- |
| −0.245 | 1.15×10¹⁶ | 0.1149 | 0.0000 | 0.0004 | 0.0449 | 0.0000 | 0.0000 |
| −0.225 | 2.48×10¹⁶ | 0.2491 | 0.0000 | 0.0009 | 0.0972 | 0.0000 | 0.0000 |
| −0.205 | 5.38×10¹⁶ | 0.5399 | 0.0000 | 0.0020 | 0.2107 | 0.0000 | 0.0000 |
| −0.185 | 1.17×10¹⁷ | 1.1700 | 0.0000 | 0.0043 | 0.4567 | 0.0000 | 0.0000 |
| −0.165 | 2.53×10¹⁷ | 2.5348 | 0.0000 | 0.0094 | 0.9893 | 0.0000 | 0.0001 |
| −0.145 | 5.47×10¹⁷ | 5.4888 | 0.0000 | 0.0204 | 2.1417 | 0.0000 | 0.0001 |
| −0.125 | 1.18×10¹⁸ | 11.8708 | 0.0000 | 0.0441 | 4.6294 | 0.0000 | 0.0003 |
| −0.105 | 2.55×10¹⁸ | 25.6068 | 0.0000 | 0.0952 | 9.9746 | 0.0000 | 0.0006 |
| −0.085 | 5.47×10¹⁸ | 54.9304 | 0.0000 | 0.2042 | 21.3443 | 0.0000 | 0.0013 |
| −0.065 | 1.16×10¹⁹ | 116.4680 | 0.0000 | 0.4329 | 45.0229 | 0.0000 | 0.0027 |
| −0.045 | 2.40×10¹⁹ | 241.1890 | 0.0000 | 0.8966 | 92.2726 | 0.0000 | 0.0055 |
| −0.025 | 4.75×10¹⁹ | 477.7280 | 0.0000 | 1.7758 | 179.2490 | 0.0000 | 0.0107 |
| −0.005 | 8.73×10¹⁹ | 878.2880 | 0.0000 | 3.2648 | 319.1560 | 0.0000 | 0.0193 |

Between those rows, the 9.2×10¹⁷ electrons per cm³ of a net doping of 10¹⁷ have this σ/τ, in the same unit:

```
    9.2665     0.0000     0.0344
    0.0000     3.6145     0.0000
    0.0344     0.0000     0.0002
```

Dividing by ne²/mₑ = 2.603, also in that unit, gives 1/m in 1/mₑ:

```
    3.560     0.000     0.013
    0.000     1.389     0.000
    0.013     0.000     0.000
```

Its principal masses are 0.28 along [1 0 0], 0.72 along [0 1 0] and over 30 along [0 0 1]. The conductivity mass of grains side by side is their harmonic mean, 0.606 mₑ. The Fermi level lies 0.131 eV from the edge, inside the gap, where one parabolic band of free electrons would hold 1.57×10¹⁷ per cm³. The density-of-states mass is therefore (9.24×10¹⁷/1.57×10¹⁷)^(2/3) = 3.27 mₑ.

With four different tenths of the k-points left out of the fit, though never the two at the edges, the conductivity mass is 0.6072, 0.6184, 0.6095 and 0.6072. Its largest change, 0.012 mₑ, is taken as the error from the sampling. BoltzTraP2's four fits and sums, for both carriers, took 8 s on 4 CPUs (AMD EPYC).

Hotter carriers reach further from the edge, where a band is no longer a parabola and other valleys begin:

| Carriers | T (K) | Lightest | Middle | Heaviest | Conductivity mass | Density-of-states mass |
| --- | --- | --- | --- | --- | --- | --- |
| holes | 300 | 0.460 | 0.680 | over 30 | 0.823 | 1.15 |
| holes | 600 | 0.485 | 0.787 | over 30 | 0.900 | 0.959 |
| holes | 900 | 0.578 | 1.05 | over 30 | 1.12 | 0.998 |
| electrons | 300 | 0.281 | 0.720 | over 30 | 0.606 | 3.27 |
| electrons | 600 | 0.286 | 0.837 | over 30 | 0.639 | 2.28 |
| electrons | 900 | 0.286 | 0.870 | over 30 | 0.646 | 1.77 |

### The undoped crystal

A band holds carriers as N = 2(m kT/2πħ²)^(3/2) levels at its edge would, with m the density-of-states mass above. Heat then excites nᵢ = √(N_c N_v) exp(−E_g/2kT) of each kind. The gap is 0.225 eV, as these bands have it, with no hybrid's correction, which may make nᵢ too high, and is kept at its value for atoms at rest.

| T (K) | N_c (per cm³) | N_v (per cm³) | E_g/2kT | nᵢ (per cm³) | Fermi level above the valence top (eV) |
| --- | --- | --- | --- | --- | --- |
| 300 | 1.48×10²⁰ | 3.10×10¹⁹ | 4.35 | 8.77×10¹⁷ | 0.092 |
| 600 | 2.45×10²⁰ | 6.66×10¹⁹ | 2.17 | 1.45×10¹⁹ | 0.079 |
| 900 | 3.08×10²⁰ | 1.30×10²⁰ | 1.45 | 4.70×10¹⁹ | 0.079 |

### The Hall effect

With one kind of carrier alone, a Hall measurement gives n/r in place of the carriers' density n. With one time between collisions, the factor r is 1 for a single parabolic band, and departs from it where bands are warped or where light and heavy carriers conduct together. The sums were taken on a mesh of 125×75×25. For each carrier, S is the sum of v²(−∂f/∂E) along an axis, in 1/mₑ, and A is that of the slopes times the band's curvature in the plane of two axes, in 1/mₑ². For a field along axis 3, r₃ = A₁₂/(S₁S₂), and likewise for the others. None is given where the carriers would have to move along an axis with a mass over 3, since they would hop. A time that changes with energy would raise r. The fit and these sums took 5 s on 16 CPUs (AMD EPYC).

For holes, axes 1, 2 and 3 lie along [−1 0 0], [0 1 0] and [0 0 −1].

| T (K) | Per cm³ | S₁ | S₂ | S₃ | A₂₃ | A₁₃ | A₁₂ | r₃ |
| --- | --- | --- | --- | --- | --- | --- | --- | --- |
| 300 | 10¹⁷ | 2.175 | 1.474 | 2.294×10⁻⁶ | 4.523×10⁻⁶ | −7.859×10⁻⁷ | 3.211 | 1.00 |
| 300 | 10¹⁹ | 2.165 | 1.463 | 2.241×10⁻⁶ | 4.402×10⁻⁶ | −7.120×10⁻⁷ | 3.175 | 1.00 |
| 300 | 10²⁰ | 2.105 | 1.328 | 2.153×10⁻⁶ | 3.761×10⁻⁶ | −3.257×10⁻⁶ | 2.803 | 1.00 |
| 600 | 10¹⁷ | 2.072 | 1.289 | 4.359×10⁻⁶ | 6.279×10⁻⁶ | 2.756×10⁻⁶ | 2.701 | 1.01 |
| 600 | 10¹⁹ | 2.065 | 1.277 | 4.503×10⁻⁶ | 6.403×10⁻⁶ | 3.001×10⁻⁶ | 2.667 | 1.01 |
| 600 | 10²⁰ | 1.998 | 1.154 | 6.446×10⁻⁶ | 8.290×10⁻⁶ | 6.486×10⁻⁶ | 2.335 | 1.01 |
| 900 | 10¹⁷ | 1.775 | 0.9969 | 9.616×10⁻⁶ | 1.048×10⁻⁵ | 8.908×10⁻⁶ | 1.963 | 1.11 |
| 900 | 10¹⁹ | 1.765 | 0.9858 | 9.812×10⁻⁶ | 1.064×10⁻⁵ | 9.164×10⁻⁶ | 1.935 | 1.11 |
| 900 | 10²⁰ | 1.673 | 0.8902 | 1.161×10⁻⁵ | 1.212×10⁻⁵ | 1.150×10⁻⁵ | 1.691 | 1.14 |

For electrons, axes 1, 2 and 3 lie along [−1 0 0], [0 −1 0] and [0 0 1].

| T (K) | Per cm³ | S₁ | S₂ | S₃ | A₂₃ | A₁₃ | A₁₂ | r₃ |
| --- | --- | --- | --- | --- | --- | --- | --- | --- |
| 300 | 10¹⁷ | 3.559 | 1.390 | 3.263×10⁻⁵ | −7.763×10⁻⁷ | −5.163×10⁻⁵ | 1.093 | 0.22 |
| 300 | 10¹⁹ | 3.562 | 1.379 | 3.226×10⁻⁵ | −1.016×10⁻⁶ | −5.314×10⁻⁵ | 1.095 | 0.22 |
| 300 | 10²⁰ | 3.573 | 1.286 | 2.877×10⁻⁵ | −1.134×10⁻⁶ | −6.405×10⁻⁵ | 1.149 | 0.25 |
| 600 | 10¹⁷ | 3.505 | 1.201 | 2.195×10⁻⁵ | −7.478×10⁻⁷ | −5.145×10⁻⁵ | 1.677 | 0.40 |
| 600 | 10¹⁹ | 3.503 | 1.196 | 2.169×10⁻⁵ | −7.460×10⁻⁷ | −5.143×10⁻⁵ | 1.691 | 0.40 |
| 600 | 10²⁰ | 3.487 | 1.158 | 1.928×10⁻⁵ | −7.329×10⁻⁷ | −5.002×10⁻⁵ | 1.841 | 0.46 |
| 900 | 10¹⁷ | 3.498 | 1.158 | 1.725×10⁻⁵ | −6.337×10⁻⁶ | −2.983×10⁻⁵ | 2.204 | 0.54 |
| 900 | 10¹⁹ | 3.498 | 1.156 | 1.707×10⁻⁵ | −6.465×10⁻⁶ | −2.931×10⁻⁵ | 2.220 | 0.55 |
| 900 | 10²⁰ | 3.493 | 1.140 | 1.547×10⁻⁵ | −7.901×10⁻⁶ | −2.354×10⁻⁵ | 2.383 | 0.60 |

### Limits

A mass's error bar is its largest change when a tenth of the k-points is left out of the fit. That covers the sampling alone, and not the functional or the model. Along [0 0 1] the holes' mass is over 3, so their motion that way would be by hopping, and band transport's values along it aren't to be believed. Along [0 0 1] the electrons' mass is over 3, so their motion that way would be by hopping, and band transport's values along it aren't to be believed. Heat excites so many carriers across this gap that a net doping of 10¹⁷ means 9.2×10¹⁷ holes or 9.2×10¹⁷ electrons per cm³ at 300 K, and the masses are for those. Spin–orbit coupling is left out of S2, though heavy elements make up much of a band edge in the run that relaxed the cell, so that side's mass is uncertain. The 4f electrons are held in the core, so their levels and moments, which may trap or scatter carriers, are left out. No Boltzmann mobility is given. The least direct gap is under 0.5 eV in the r²SCAN+rVV10 run that relaxed the cell, so the lightest mass is probably too small. Whether the crystal can be doped is a question for its defects.

## Thermoelectric transport in Dy3Au4F13 (S2)

The bands are VASP's, in r²SCAN, with a Hubbard U where the polymorph has one.

The values are those of state S2, which stands for the polymorph. The bands, and any rates of scattering, are those of the calculation of the carriers.

### From the bands alone

The Seebeck coefficient S is the mean entropy that a carrier takes with it, over its charge. It depends on how the time between collisions changes with energy, and not on its size, so with few carriers, all of one kind, the bands nearly settle it. Rigid bands are filled to each doping. Two simple models show how much it hangs on the scattering: one time for all carriers, and a rate in proportion to the density of states, as sound waves give. σ/τ is the conductivity for each second of that one time. A mean S is tr(σS)/tr σ, in which each direction counts by its conductivity, so off-diagonal terms can put it outside the three entries shown. The second model's rate can turn the sign of S, which is that model's doing and no prediction. Where heat excites about as many carriers as the doping gives, electrons and holes cancel in S, which then hangs on the gap and on the ratio of their times.

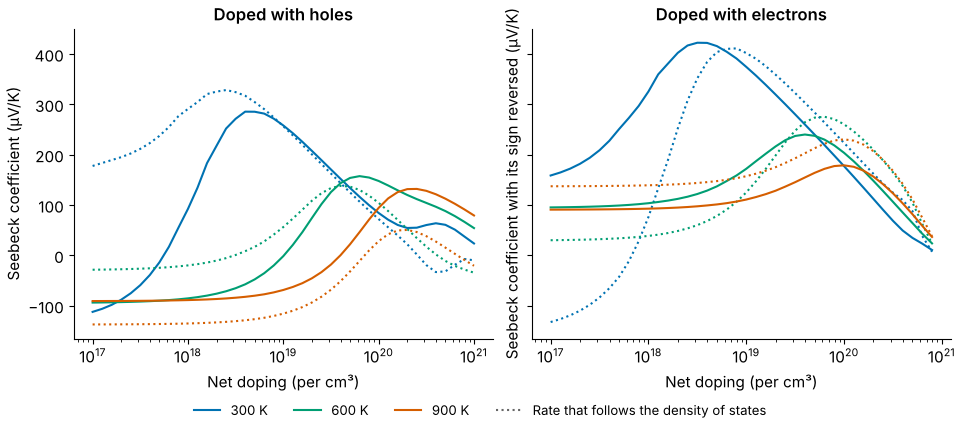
The Seebeck coefficient of Dy3Au4F13 (S2) from its bands alone, for grains side by side. Solid lines give every carrier the same time between collisions, and dotted ones a rate of scattering in proportion to the density of states.

With holes, BoltzTraP2's sums give the following, with S in μV/K:

| T (K) | Net doping per cm³ | Fermi level into the band (eV) | S xx | S yy | S zz | Mean S | Mean S in the second model | σ/τ (S/(m s)) |
| --- | --- | --- | --- | --- | --- | --- | --- | --- |
| 300 | 10¹⁷ | −0.091 | −164 | −10 | −487 | −112 | +178 | 7.01×10¹⁶ |
| 300 | 3×10¹⁷ | −0.088 | −115 | +37 | −478 | −63 | +209 | 7.04×10¹⁶ |
| 300 | 10¹⁸ | −0.078 | +47 | +172 | −427 | +92 | +291 | 7.55×10¹⁶ |
| 300 | 3×10¹⁸ | −0.057 | +252 | +294 | −167 | +268 | +326 | 1.21×10¹⁷ |
| 300 | 10¹⁹ | −0.025 | +258 | +258 | +172 | +258 | +257 | 3.46×10¹⁷ |
| 300 | 3×10¹⁹ | +0.012 | +178 | +171 | +174 | +175 | +167 | 1.01×10¹⁸ |
| 300 | 10²⁰ | +0.079 | +89 | +77 | +154 | +84 | +72 | 3.23×10¹⁸ |
| 300 | 3×10²⁰ | +0.200 | +63 | +52 | +265 | +59 | −15 | 8.54×10¹⁸ |
| 300 | 10²¹ | +0.323 | +27 | +16 | +43 | +24 | −10 | 2.12×10¹⁹ |
| 600 | 10¹⁷ | −0.077 | −124 | −25 | −184 | −94 | −28 | 1.05×10¹⁸ |
| 600 | 3×10¹⁷ | −0.077 | −122 | −23 | −183 | −92 | −26 | 1.05×10¹⁸ |
| 600 | 10¹⁸ | −0.075 | −116 | −17 | −178 | −85 | −20 | 1.04×10¹⁸ |
| 600 | 3×10¹⁸ | −0.071 | −98 | +1 | −165 | −67 | −1 | 1.03×10¹⁸ |
| 600 | 10¹⁹ | −0.058 | −31 | +59 | −103 | −1 | +56 | 1.03×10¹⁸ |
| 600 | 3×10¹⁹ | −0.022 | +106 | +145 | +118 | +120 | +132 | 1.30×10¹⁸ |
| 600 | 10²⁰ | +0.056 | +154 | +138 | +346 | +148 | +105 | 3.04×10¹⁸ |
| 600 | 3×10²⁰ | +0.165 | +113 | +92 | +272 | +106 | +21 | 7.73×10¹⁸ |
| 600 | 10²¹ | +0.299 | +62 | +37 | +108 | +54 | −34 | 1.75×10¹⁹ |
| 900 | 10¹⁷ | −0.076 | −109 | −45 | +19 | −91 | −137 | 2.98×10¹⁸ |
| 900 | 3×10¹⁷ | −0.076 | −108 | −45 | +20 | −90 | −137 | 2.98×10¹⁸ |
| 900 | 10¹⁸ | −0.075 | −107 | −43 | +22 | −89 | −135 | 2.97×10¹⁸ |
| 900 | 3×10¹⁸ | −0.073 | −103 | −39 | +28 | −84 | −131 | 2.95×10¹⁸ |
| 900 | 10¹⁹ | −0.066 | −87 | −23 | +51 | −69 | −116 | 2.90×10¹⁸ |
| 900 | 3×10¹⁹ | −0.047 | −40 | +20 | +117 | −22 | −71 | 2.83×10¹⁸ |
| 900 | 10²⁰ | +0.013 | +88 | +108 | +265 | +95 | +28 | 3.36×10¹⁸ |
| 900 | 3×10²⁰ | +0.116 | +136 | +116 | +270 | +130 | +40 | 6.47×10¹⁸ |
| 900 | 10²¹ | +0.260 | +87 | +60 | +155 | +79 | −20 | 1.43×10¹⁹ |

With four different tenths of the k-points left out of the fit, the mean S at 300 K and 10¹⁹ holes per cm³ is +258.4, +258.4, +258.5 and +258.3.

With electrons, BoltzTraP2's sums give the following, with S in μV/K:

| T (K) | Net doping per cm³ | Fermi level into the band (eV) | S xx | S yy | S zz | Mean S | Mean S in the second model | σ/τ (S/(m s)) |
| --- | --- | --- | --- | --- | --- | --- | --- | --- |
| 300 | 10¹⁷ | −0.131 | −209 | −57 | −489 | −159 | +132 | 7.23×10¹⁶ |
| 300 | 3×10¹⁷ | −0.128 | −253 | −106 | −491 | −205 | +87 | 7.44×10¹⁶ |
| 300 | 10¹⁸ | −0.118 | −361 | −245 | −485 | −326 | −76 | 8.84×10¹⁶ |
| 300 | 3×10¹⁸ | −0.099 | −436 | −384 | −439 | −421 | −342 | 1.59×10¹⁷ |
| 300 | 10¹⁹ | −0.069 | −382 | −357 | −346 | −375 | −402 | 4.70×10¹⁷ |
| 300 | 3×10¹⁹ | −0.038 | −291 | −269 | −250 | −285 | −327 | 1.39×10¹⁸ |
| 300 | 10²⁰ | 0.000 | −182 | −164 | −138 | −177 | −224 | 4.56×10¹⁸ |
| 300 | 3×10²⁰ | +0.059 | −76 | −67 | −18 | −74 | −129 | 1.29×10¹⁹ |
| 600 | 10¹⁷ | −0.147 | −126 | −27 | −185 | −95 | −30 | 1.05×10¹⁸ |
| 600 | 3×10¹⁷ | −0.147 | −128 | −29 | −186 | −97 | −32 | 1.05×10¹⁸ |
| 600 | 10¹⁸ | −0.145 | −134 | −35 | −191 | −104 | −39 | 1.06×10¹⁸ |
| 600 | 3×10¹⁸ | −0.141 | −150 | −53 | −200 | −121 | −59 | 1.08×10¹⁸ |
| 600 | 10¹⁹ | −0.128 | −197 | −111 | −223 | −172 | −125 | 1.19×10¹⁸ |
| 600 | 3×10¹⁹ | −0.096 | −249 | −201 | −226 | −236 | −243 | 1.73×10¹⁸ |
| 600 | 10²⁰ | −0.032 | −207 | −194 | −152 | −204 | −261 | 4.48×10¹⁸ |
| 600 | 3×10²⁰ | +0.059 | −112 | −110 | −42 | −112 | −171 | 1.28×10¹⁹ |
| 900 | 10¹⁷ | −0.148 | −109 | −46 | +19 | −91 | −137 | 2.98×10¹⁸ |
| 900 | 3×10¹⁷ | −0.148 | −110 | −46 | +18 | −91 | −138 | 2.98×10¹⁸ |
| 900 | 10¹⁸ | −0.147 | −111 | −48 | +16 | −93 | −139 | 2.99×10¹⁸ |
| 900 | 3×10¹⁸ | −0.146 | −115 | −52 | +10 | −97 | −144 | 3.01×10¹⁸ |
| 900 | 10¹⁹ | −0.139 | −128 | −67 | −10 | −111 | −157 | 3.10×10¹⁸ |
| 900 | 3×10¹⁹ | −0.119 | −158 | −105 | −59 | −143 | −191 | 3.43×10¹⁸ |
| 900 | 10²⁰ | −0.060 | −185 | −161 | −124 | −179 | −231 | 5.39×10¹⁸ |
| 900 | 3×10²⁰ | +0.055 | −128 | −126 | −105 | −128 | −173 | 1.33×10¹⁹ |

With four different tenths of the k-points left out of the fit, the mean S at 300 K and 10¹⁹ electrons per cm³ is −374.9, −375.9, −375.1 and −374.9.

### Limits

The error bar on a Seebeck coefficient from the bands alone is its largest change when a tenth of the k-points is left out of the fit. That covers the sampling alone, and not the functional or the model. Along [0 0 1] the holes' mass is over 3, so their motion that way would be by hopping, and band transport's values along it aren't to be believed. Along [0 0 1] the electrons' mass is over 3, so their motion that way would be by hopping, and band transport's values along it aren't to be believed. Heat excites so many carriers across this gap that a net doping of 10¹⁷ means 9.2×10¹⁷ holes or 9.2×10¹⁷ electrons per cm³ at 300 K, and the masses are for those. Spin–orbit coupling is left out of S2, though heavy elements make up much of a band edge in the run that relaxed the cell, so that side's mass is uncertain. The 4f electrons are held in the core, so their levels and moments, which may trap or scatter carriers, are left out. No power factor is given. The least direct gap is under 0.5 eV in the r²SCAN+rVV10 run that relaxed the cell, so the lightest mass is probably too small. The bands are taken as rigid, and as they are at 0 K. Whether the crystal can be doped so far, or survives these temperatures, isn't decided here.
